# Simulated properties of Sr2HSN, polymorph S3

The nominal charges in Sr2HSN are Sr +2, H +1, S -2 and N -3. A structure search gave the polymorphs and their orderings their names. “The learned potential” is the interatomic potential of that search. Our DFT code, like VASP, is a plane-wave DFT code. These logs supplement a report on the compound, whose other calculations supply the inputs that aren't derived here.

S3, an ordered state, as relaxed in r²SCAN+rVV10 with no U, in fractional coordinates:
Pmn21; a 4.015, b 31.928, c 6.015, α 90.0, β 90.0, γ 90.0
Sr 2a 0.000 0.842 0.442
Sr 2a 0.500 0.408 0.943
Sr 2a 0.500 0.658 0.943
Sr 2a 0.000 0.478 0.342
Sr 2a 0.000 0.728 0.341
Sr 2a 0.500 0.772 0.841
Sr 2a 0.500 0.908 0.946
Sr 2a 0.000 0.978 0.547
H 2a 0.000 0.704 0.781
H 2a 0.000 0.454 0.782
H 2a 0.500 0.796 0.280
H 2a 0.000 0.954 0.108
S 2a 0.500 0.412 0.446
S 2a 0.500 0.662 0.446
S 2a 0.000 0.838 0.945
S 2a 0.500 0.912 0.443
N 2a 0.000 0.717 0.939
N 2a 0.000 0.467 0.939
N 2a 0.500 0.783 0.438
N 2a 0.000 0.967 0.950
Sr has 5 or 6 S/N at 2.45–3.03 Å; H has 1 N at 1.04 Å.
By those neighbours, the Sr polyhedra share corners and edges with one another and form a three-dimensional network; no two H share an anion. All the bonds between cations and anions together form a three-dimensional network.

A calculation below may use another cell or other axes, or relax the structure again.

## Charges and bonding of Sr2HSN in polymorph S3

It is one ordered structure, in space group Pmn21.

Bader's analysis divides space at the surfaces across which the electron density has no gradient, so that each nucleus has a basin. The basins were found in the density of all electrons, rebuilt from the projector-augmented waves, with the weights of Yu and Trinkle in critic2. The smooth valence density was then added up in them, since a grid can't resolve the cusps at the nuclei.

The cell has 40 atoms, and these vectors in Å, which fix the axes x, y and z and all fractional coordinates: a₁ = (-4.0149, 0.0000, 0.0000); a₂ = (0.0000, 0.0000, -6.0149); a₃ = (0.0000, -31.9279, 0.0000). The density is that of r²SCAN+rVV10 in VASP at 600 eV, on a 6×4×1 mesh of k-points, and is tabulated on a grid of 60×90×480 points.

```
       N       E                     dE             d eps       ncg     rms          rms(c)
DAV:   1    -0.534837393943E+03   -0.53484E+03   -0.78245E+00  4185   0.114E+01    0.381E+01
DAV:   2    -0.534850828658E+03   -0.13435E-01   -0.29811E-01  5835   0.192E+00    0.230E+01
DAV:   3    -0.534851621072E+03   -0.79241E-03   -0.16202E-01  4815   0.114E+00    0.424E+00
DAV:   4    -0.534845743697E+03    0.58774E-02   -0.47058E-02  5145   0.750E-01    0.337E+00
DAV:   5    -0.534845875536E+03   -0.13184E-03   -0.23688E-03  5205   0.190E-01    0.260E-01
DAV:   6    -0.534845876116E+03   -0.58026E-06   -0.70480E-04  5115   0.725E-02    0.163E-01
DAV:   7    -0.534845873665E+03    0.24512E-05   -0.45822E-05  4395   0.286E-02
   1 F= -.53484587E+03 E0= -.53484587E+03  d E =-.103471E-12
```

This is critic2's table, with the atoms in order of atomic number. Volumes are in bohr³, each of 0.14818 Å³. The last column has the valence electrons in each basin, and the columns cp, ncp and mult, which label the sites, aren't used. Nor are Pop and Lap, the sums of the whole density and its Laplacian, which the cusps spoil.

```
* Integrated atomic properties
# Integrable properties 1 to 4
# Id   cp   ncp   Name  Z   mult     Volume            Pop             Lap          electrons
  1    1    1      H    1   --   2.99999944E+01  7.68729923E-01  5.84610446E-02  7.67614838E-01
  2    2    2      H    1   --   3.00325395E+01  7.68575150E-01  4.95060685E-02  7.67457783E-01
  3    3    3      H    1   --   3.00190042E+01  7.67655331E-01  6.49798083E-02  7.66518922E-01
  4    4    2      H    1   --   3.00325395E+01  7.68575150E-01  4.95060685E-02  7.67457783E-01
  5    5    3      H    1   --   3.00190042E+01  7.67655331E-01  6.49798083E-02  7.66518922E-01
  6    6    4      H    1   --   3.00414095E+01  7.68740166E-01  5.52461541E-02  7.67620200E-01
  7    7    1      H    1   --   2.99999944E+01  7.68729923E-01  5.84610446E-02  7.67614838E-01
  8    8    4      H    1   --   3.00414095E+01  7.68740166E-01  5.52461541E-02  7.67620200E-01
  9    9    5      N    7   --   1.37966002E+02  8.71549369E+00 -3.32031303E-01  6.71184056E+00
  10   10   6      N    7   --   1.37963102E+02  8.71568528E+00 -3.94044060E-01  6.71205283E+00
  11   11   7      N    7   --   1.37954642E+02  8.71937512E+00 -2.24179738E-01  6.71299164E+00
  12   12   6      N    7   --   1.37963102E+02  8.71568528E+00 -3.94044060E-01  6.71205283E+00
  13   13   7      N    7   --   1.37954642E+02  8.71937512E+00 -2.24179738E-01  6.71299164E+00
  14   14   8      N    7   --   1.37932098E+02  8.71573397E+00 -3.27121443E-01  6.71189564E+00
  15   15   5      N    7   --   1.37966002E+02  8.71549369E+00 -3.32031303E-01  6.71184056E+00
  16   16   8      N    7   --   1.37932098E+02  8.71573397E+00 -3.27121443E-01  6.71189564E+00
  17   17   9      S    16  --   2.28981224E+02  1.74515230E+01 -1.75775268E+00  7.50370234E+00
  18   18   10     S    16  --   2.28984703E+02  1.74676113E+01 -1.62077127E+00  7.50369657E+00
  19   19   9      S    16  --   2.28981224E+02  1.74515230E+01 -1.75775268E+00  7.50370234E+00
  20   20   11     S    16  --   2.29008099E+02  1.75969108E+01 -8.33208607E-01  7.50373248E+00
  21   21   12     S    16  --   2.29011337E+02  1.75334148E+01 -1.45473125E+00  7.50371195E+00
  22   22   11     S    16  --   2.29008099E+02  1.75969108E+01 -8.33208607E-01  7.50373248E+00
  23   23   12     S    16  --   2.29011337E+02  1.75334148E+01 -1.45473125E+00  7.50371195E+00
  24   24   10     S    16  --   2.28984703E+02  1.74676113E+01 -1.62077127E+00  7.50369657E+00
  25   25   13     Sr   38  --   1.25233204E+02  3.79678519E+01  8.84528091E-01  8.50392595E+00
  26   26   14     Sr   38  --   1.25215021E+02  4.15756811E+01  1.87550039E+00  8.50405070E+00
  27   27   15     Sr   38  --   1.25197512E+02  4.10138446E+01  1.72164805E+00  8.50415649E+00
  28   28   14     Sr   38  --   1.25215021E+02  4.15756811E+01  1.87550039E+00  8.50405070E+00
  29   29   16     Sr   38  --   1.28213584E+02  3.52035497E+01  2.27286897E-01  8.51274118E+00
  30   30   17     Sr   38  --   1.28226542E+02  3.50829234E+01  1.52426687E-01  8.51287184E+00
  31   31   16     Sr   38  --   1.28213584E+02  3.52035497E+01  2.27286897E-01  8.51274118E+00
  32   32   18     Sr   38  --   1.28200018E+02  3.50310753E+01  1.25513705E-01  8.51263517E+00
  33   33   15     Sr   38  --   1.25197512E+02  4.10138446E+01  1.72164805E+00  8.50415649E+00
  34   34   19     Sr   38  --   1.25213865E+02  4.03371660E+01  1.53900035E+00  8.50399842E+00
  35   35   13     Sr   38  --   1.25233204E+02  3.79678519E+01  8.84528091E-01  8.50392595E+00
  36   36   19     Sr   38  --   1.25213865E+02  4.03371660E+01  1.53900035E+00  8.50399842E+00
  37   37   20     Sr   38  --   1.28212415E+02  3.51304883E+01  1.89743103E-01  8.51278479E+00
  38   38   18     Sr   38  --   1.28200018E+02  3.50310753E+01  1.25513705E-01  8.51263517E+00
  39   39   20     Sr   38  --   1.28212415E+02  3.51304883E+01  1.89743103E-01  8.51278479E+00
  40   40   17     Sr   38  --   1.28226542E+02  3.50829234E+01  1.52426687E-01  8.51287184E+00
------------------------------------------------------------------------------------------------
  Sum                            5.20321263E+03  8.18664057E+02 -1.13423715E-11  2.56000001E+02
```

critic2 took 5.0 s, reading the grids included, with 16 threads (Intel(R) Xeon(R) Processor).

The basins hold 256.000 of the cell's 256 valence electrons, and fill 771.04 of its 771.04 Å³. An atom's charge is the valence count that the calculation gives it, less the electrons N in its basin. Its radius is that of a sphere of the basin's volume.

| Site | Atoms | Fractional position | Valence | N | Charge (e) | Volume (Å³) | Radius (Å) |
| --- | --- | --- | --- | --- | --- | --- | --- |
| Sr1 | 2 | 0.000 0.442 0.158 | 10 | 8.504 | +1.496 | 18.56 | 1.64 |
| Sr2 | 2 | 0.500 0.943 0.592 | 10 | 8.504 | +1.496 | 18.55 | 1.64 |
| Sr3 | 2 | 0.500 0.943 0.342 | 10 | 8.504 | +1.496 | 18.55 | 1.64 |
| Sr4 | 2 | 0.000 0.342 0.522 | 10 | 8.513 | +1.487 | 19.00 | 1.66 |
| Sr5 | 2 | 0.000 0.341 0.272 | 10 | 8.513 | +1.487 | 19.00 | 1.66 |
| Sr6 | 2 | 0.500 0.841 0.228 | 10 | 8.513 | +1.487 | 19.00 | 1.66 |
| Sr7 | 2 | 0.500 0.946 0.092 | 10 | 8.504 | +1.496 | 18.55 | 1.64 |
| Sr8 | 2 | 0.000 0.547 0.022 | 10 | 8.513 | +1.487 | 19.00 | 1.66 |
| H1 | 2 | 0.000 0.781 0.296 | 1 | 0.768 | +0.232 | 4.45 | 1.02 |
| H2 | 2 | 0.000 0.782 0.546 | 1 | 0.767 | +0.233 | 4.45 | 1.02 |
| H3 | 2 | 0.500 0.280 0.204 | 1 | 0.766 | +0.234 | 4.45 | 1.02 |
| H4 | 2 | 0.000 0.108 0.046 | 1 | 0.768 | +0.232 | 4.45 | 1.02 |
| S1 | 2 | 0.500 0.446 0.588 | 6 | 7.504 | -1.504 | 33.93 | 2.01 |
| S2 | 2 | 0.500 0.446 0.338 | 6 | 7.504 | -1.504 | 33.93 | 2.01 |
| S3 | 2 | 0.000 0.945 0.162 | 6 | 7.504 | -1.504 | 33.94 | 2.01 |
| S4 | 2 | 0.500 0.443 0.088 | 6 | 7.504 | -1.504 | 33.94 | 2.01 |
| N1 | 2 | 0.000 0.939 0.283 | 5 | 6.712 | -1.712 | 20.44 | 1.70 |
| N2 | 2 | 0.000 0.939 0.533 | 5 | 6.712 | -1.712 | 20.44 | 1.70 |
| N3 | 2 | 0.500 0.438 0.217 | 5 | 6.713 | -1.713 | 20.44 | 1.70 |
| N4 | 2 | 0.000 0.950 0.033 | 5 | 6.712 | -1.712 | 20.44 | 1.70 |

For an error bar the charges were found again in r²SCAN with lighter settings: 500 eV, a 3×2×1 mesh, a grid of 48×72×384 points and no rVV10.

```
* Integrated atomic properties
# Integrable properties 1 to 4
# Id   cp   ncp   Name  Z   mult     Volume            Pop             Lap          electrons
  1    1    1      H    1   --   2.93002096E+01  7.48684221E-01 -8.03484693E-02  7.47509880E-01
  2    2    2      H    1   --   2.93290547E+01  7.48384559E-01 -1.16255907E-01  7.47216169E-01
  3    3    3      H    1   --   2.92965870E+01  7.46732741E-01 -5.79152024E-02  7.45543182E-01
  4    4    2      H    1   --   2.93290547E+01  7.48384559E-01 -1.16255907E-01  7.47216169E-01
  5    5    3      H    1   --   2.92965870E+01  7.46732741E-01 -5.79152024E-02  7.45543182E-01
  6    6    4      H    1   --   2.93374129E+01  7.48498255E-01 -9.84800616E-02  7.47327403E-01
  7    7    1      H    1   --   2.93002096E+01  7.48684221E-01 -8.03484693E-02  7.47509880E-01
  8    8    4      H    1   --   2.93374129E+01  7.48498255E-01 -9.84800616E-02  7.47327403E-01
  9    9    5      N    7   --   1.38395631E+02  8.71557511E+00  2.99029447E-01  6.73281825E+00
  10   10   6      N    7   --   1.38396522E+02  8.72391486E+00  6.80464015E-02  6.73314785E+00
  11   11   7      N    7   --   1.38405208E+02  8.71347965E+00  1.80268250E-01  6.73479883E+00
  12   12   6      N    7   --   1.38396522E+02  8.72391486E+00  6.80464018E-02  6.73314785E+00
  13   13   7      N    7   --   1.38405208E+02  8.71347965E+00  1.80268249E-01  6.73479883E+00
  14   14   8      N    7   --   1.38363992E+02  8.72327688E+00  1.42520176E-01  6.73303023E+00
  15   15   5      N    7   --   1.38395631E+02  8.71557511E+00  2.99029447E-01  6.73281825E+00
  16   16   8      N    7   --   1.38363992E+02  8.72327688E+00  1.42520176E-01  6.73303023E+00
  17   17   9      S    16  --   2.29188660E+02  2.11651954E+01 -5.50147586E-01  7.51148993E+00
  18   18   10     S    16  --   2.29191424E+02  2.13249179E+01 -5.68352339E-01  7.51148259E+00
  19   19   9      S    16  --   2.29188660E+02  2.11651954E+01 -5.50147586E-01  7.51148993E+00
  20   20   11     S    16  --   2.29214536E+02  2.39086629E+01 -6.83236098E-01  7.51151405E+00
  21   21   12     S    16  --   2.29219523E+02  2.20694859E+01 -6.20896252E-01  7.51150556E+00
  22   22   11     S    16  --   2.29214536E+02  2.39086629E+01 -6.83236098E-01  7.51151405E+00
  23   23   12     S    16  --   2.29219523E+02  2.20694859E+01 -6.20896252E-01  7.51150556E+00
  24   24   10     S    16  --   2.29191424E+02  2.13249179E+01 -5.68352338E-01  7.51148259E+00
  25   25   13     Sr   38  --   1.25180401E+02  3.53931035E+01  3.79972943E-01  8.49760666E+00
  26   26   14     Sr   38  --   1.25160675E+02  3.57504712E+01  3.52274450E-01  8.49772590E+00
  27   27   15     Sr   38  --   1.25143103E+02  3.57019850E+01  3.53131870E-01  8.49783874E+00
  28   28   14     Sr   38  --   1.25160675E+02  3.57504712E+01  3.52274450E-01  8.49772590E+00
  29   29   16     Sr   38  --   1.28330462E+02  3.48714562E+01  2.48963277E-01  8.51042224E+00
  30   30   17     Sr   38  --   1.28344714E+02  3.48373443E+01  1.29489019E-01  8.51056087E+00
  31   31   16     Sr   38  --   1.28330462E+02  3.48714562E+01  2.48963277E-01  8.51042224E+00
  32   32   18     Sr   38  --   1.28318695E+02  3.48294678E+01  8.11341368E-02  8.51032157E+00
  33   33   15     Sr   38  --   1.25143103E+02  3.57019850E+01  3.53131870E-01  8.49783874E+00
  34   34   19     Sr   38  --   1.25159595E+02  3.56266831E+01  3.60594184E-01  8.49767019E+00
  35   35   13     Sr   38  --   1.25180401E+02  3.53931035E+01  3.79972943E-01  8.49760666E+00
  36   36   19     Sr   38  --   1.25159595E+02  3.56266831E+01  3.60594184E-01  8.49767019E+00
  37   37   20     Sr   38  --   1.28329911E+02  3.48530503E+01  1.80207759E-01  8.51047084E+00
  38   38   18     Sr   38  --   1.28318695E+02  3.48294678E+01  8.11341368E-02  8.51032157E+00
  39   39   20     Sr   38  --   1.28329911E+02  3.48530503E+01  1.80207759E-01  8.51047084E+00
  40   40   17     Sr   38  --   1.28344714E+02  3.48373443E+01  1.29489019E-01  8.51056087E+00
------------------------------------------------------------------------------------------------
  Sum                            5.20321263E+03  8.16400740E+02 -7.80500664E-12  2.56000002E+02
```

critic2 took 3.0 s, reading the grids included, with 16 threads (Intel(R) Xeon(R) Processor).

Then they were found with those settings in the hybrid HSE06.

```
       N       E                     dE             d eps       ncg     rms          rms(c)
DAV:   1    -0.318638009417E+03   -0.31864E+03   -0.35677E+00  1320   0.715E+00    0.187E+01
DAV:   2    -0.318672265517E+03   -0.34256E-01   -0.20579E-01  2175   0.165E+00    0.273E+01
DAV:   3    -0.318673508404E+03   -0.12429E-02   -0.95202E-03  1770   0.260E-01    0.215E+01
DAV:   4    -0.318673641471E+03   -0.13307E-03   -0.82268E-04  1110   0.109E-01    0.162E+01
DAV:   5    -0.318673603346E+03    0.38125E-04   -0.34490E-04  1005   0.982E-02    0.122E+01
DAV:   6    -0.318673604876E+03   -0.15295E-05   -0.26315E-04   870   0.784E-02    0.923E+00
DAV:   7    -0.318673639259E+03   -0.34383E-04   -0.19780E-04   840   0.712E-02    0.696E+00
DAV:   8    -0.318673676297E+03   -0.37038E-04   -0.12994E-04   840   0.623E-02    0.524E+00
DAV:   9    -0.318673707891E+03   -0.31594E-04   -0.95458E-05   840   0.492E-02    0.394E+00
DAV:  10    -0.318673731019E+03   -0.23127E-04   -0.54789E-05   840   0.434E-02    0.297E+00
DAV:  11    -0.318673747346E+03   -0.16327E-04   -0.33221E-05   840   0.293E-02    0.221E+00
DAV:  12    -0.318673758762E+03   -0.11417E-04   -0.17445E-05   840   0.221E-02    0.166E+00
DAV:  13    -0.318673766582E+03   -0.78193E-05   -0.11411E-05   840   0.181E-02    0.123E+00
DAV:  14    -0.318673771939E+03   -0.53577E-05   -0.75228E-06   840   0.146E-02
   1 F= -.31867377E+03 E0= -.31867377E+03  d E =-.633120E-31
```

```
* Integrated atomic properties
# Integrable properties 1 to 4
# Id   cp   ncp   Name  Z   mult     Volume            Pop             Lap          electrons
  1    1    1      H    1   --   2.90000008E+01  7.43546900E-01 -7.60105540E-02  7.42331669E-01
  2    2    2      H    1   --   2.90282071E+01  7.43239089E-01 -1.08641518E-01  7.42028680E-01
  3    3    3      H    1   --   2.89952823E+01  7.41575086E-01 -5.52048188E-02  7.40342740E-01
  4    4    2      H    1   --   2.90281931E+01  7.43238759E-01 -1.08641689E-01  7.42028382E-01
  5    5    3      H    1   --   2.89952909E+01  7.41575417E-01 -5.52047997E-02  7.40343013E-01
  6    6    4      H    1   --   2.90360677E+01  7.43343102E-01 -9.27144515E-02  7.42129114E-01
  7    7    1      H    1   --   2.89999976E+01  7.43546864E-01 -7.60104854E-02  7.42331545E-01
  8    8    4      H    1   --   2.90360782E+01  7.43343290E-01 -9.27143756E-02  7.42129369E-01
  9    9    5      N    7   --   1.38816235E+02  8.72721340E+00  2.74417978E-01  6.74461901E+00
  10   10   6      N    7   --   1.38817846E+02  8.73555319E+00  4.99234437E-02  6.74496109E+00
  11   11   7      N    7   --   1.38825886E+02  8.72514527E+00  1.61216185E-01  6.74663465E+00
  12   12   6      N    7   --   1.38817866E+02  8.73555345E+00  4.99225615E-02  6.74496129E+00
  13   13   7      N    7   --   1.38825878E+02  8.72514527E+00  1.61217869E-01  6.74663436E+00
  14   14   8      N    7   --   1.38785238E+02  8.73492123E+00  1.20650367E-01  6.74486583E+00
  15   15   5      N    7   --   1.38816225E+02  8.72721376E+00  2.74419214E-01  6.74461893E+00
  16   16   8      N    7   --   1.38785219E+02  8.73492114E+00  1.20651472E-01  6.74486564E+00
  17   17   9      S    16  --   2.29246340E+02  2.11637372E+01 -6.18861634E-01  7.50993395E+00
  18   18   10     S    16  --   2.29249599E+02  2.13234710E+01 -6.36995159E-01  7.50993472E+00
  19   19   9      S    16  --   2.29246340E+02  2.11637372E+01 -6.18862903E-01  7.50993373E+00
  20   20   11     S    16  --   2.29272337E+02  2.39072212E+01 -7.59929755E-01  7.50995495E+00
  21   21   12     S    16  --   2.29277325E+02  2.20680322E+01 -6.92675411E-01  7.50995094E+00
  22   22   11     S    16  --   2.29272315E+02  2.39072215E+01 -7.59924342E-01  7.50995449E+00
  23   23   12     S    16  --   2.29277318E+02  2.20680324E+01 -6.92671338E-01  7.50995084E+00
  24   24   10     S    16  --   2.29249579E+02  2.13234714E+01 -6.36992704E-01  7.50993444E+00
  25   25   13     Sr   38  --   1.25191610E+02  3.53925835E+01  4.82121656E-01  8.49706012E+00
  26   26   14     Sr   38  --   1.25171950E+02  3.57499435E+01  4.40421102E-01  8.49717983E+00
  27   27   15     Sr   38  --   1.25154306E+02  3.57014560E+01  4.41458611E-01  8.49729112E+00
  28   28   14     Sr   38  --   1.25171946E+02  3.57499436E+01  4.40421351E-01  8.49717979E+00
  29   29   16     Sr   38  --   1.28141062E+02  3.48670143E+01  2.40154400E-01  8.50589743E+00
  30   30   17     Sr   38  --   1.28154484E+02  3.48328739E+01  1.24504017E-01  8.50602447E+00
  31   31   16     Sr   38  --   1.28141062E+02  3.48670140E+01  2.40155066E-01  8.50589726E+00
  32   32   18     Sr   38  --   1.28130679E+02  3.48250130E+01  7.76297083E-02  8.50579825E+00
  33   33   15     Sr   38  --   1.25154301E+02  3.57014558E+01  4.41458916E-01  8.49729084E+00
  34   34   19     Sr   38  --   1.25170930E+02  3.56261701E+01  4.54957062E-01  8.49712490E+00
  35   35   13     Sr   38  --   1.25191601E+02  3.53925814E+01  4.82120666E-01  8.49705992E+00
  36   36   19     Sr   38  --   1.25170924E+02  3.56261704E+01  4.54956091E-01  8.49712444E+00
  37   37   20     Sr   38  --   1.28140968E+02  3.48486021E+01  1.73572425E-01  8.50593879E+00
  38   38   18     Sr   38  --   1.28130682E+02  3.48250233E+01  7.76297304E-02  8.50579792E+00
  39   39   20     Sr   38  --   1.28140970E+02  3.48486024E+01  1.73572307E-01  8.50593906E+00
  40   40   17     Sr   38  --   1.28154494E+02  3.48328944E+01  1.24503740E-01  8.50602430E+00
------------------------------------------------------------------------------------------------
  Sum                            5.20321263E+03  8.16401341E+02 -8.99642860E-12  2.56000002E+02
```

The error bar is the root of the sum of the squares of the two changes in each element's mean. It covers the settings and the choice between these two functionals, and not the choice of how to divide space.

| Element | First run (e) | Lighter settings (e) | HSE06 (e) | ± |
| --- | --- | --- | --- | --- |
| Sr | +1.492 | +1.496 | +1.498 | 0.005 |
| H | +0.233 | +0.253 | +0.258 | 0.021 |
| S | -1.504 | -1.511 | -1.510 | 0.008 |
| N | -1.712 | -1.733 | -1.745 | 0.024 |

Hirshfeld's rule divides space otherwise. It shares the density at each point among the atoms in proportion to their free, neutral densities, and usually gives smaller charges. Here it was applied to the smooth valence density of the first run.

```
* Integrated atomic properties
# Integrable properties 1 to 4
# Id   cp   ncp   Name  Z   mult     Volume            Pop             Lap          electrons
  1    1    1      H    1   --   3.16674798E+01  9.77886613E-01  7.86843194E-01  9.71946757E-01
  2    2    2      H    1   --   3.16720080E+01  9.77863013E-01  7.86176336E-01  9.71926825E-01
  3    3    3      H    1   --   3.16710020E+01  9.77881880E-01  7.86196699E-01  9.71933177E-01
  4    4    2      H    1   --   3.16720080E+01  9.77863013E-01  7.86176336E-01  9.71926825E-01
  5    5    3      H    1   --   3.16710020E+01  9.77881880E-01  7.86196699E-01  9.71933177E-01
  6    6    4      H    1   --   3.16697392E+01  9.77893314E-01  7.85997310E-01  9.71953653E-01
  7    7    1      H    1   --   3.16674798E+01  9.77886613E-01  7.86843194E-01  9.71946757E-01
  8    8    4      H    1   --   3.16697392E+01  9.77893314E-01  7.85997310E-01  9.71953653E-01
  9    9    5      N    7   --   6.97302439E+01  7.45927443E+00 -2.64166095E+00  5.45964381E+00
  10   10   6      N    7   --   6.97312069E+01  7.45918145E+00 -2.64131970E+00  5.45956345E+00
  11   11   7      N    7   --   6.97250002E+01  7.46191067E+00 -2.64161665E+00  5.45954368E+00
  12   12   6      N    7   --   6.97312069E+01  7.45918145E+00 -2.64131970E+00  5.45956345E+00
  13   13   7      N    7   --   6.97250002E+01  7.46191067E+00 -2.64161665E+00  5.45954368E+00
  14   14   8      N    7   --   6.97256802E+01  7.45940346E+00 -2.64108748E+00  5.45958556E+00
  15   15   5      N    7   --   6.97302439E+01  7.45927443E+00 -2.64166095E+00  5.45964381E+00
  16   16   8      N    7   --   6.97256802E+01  7.45940346E+00 -2.64108748E+00  5.45958556E+00
  17   17   9      S    16  --   1.37451895E+02  1.62149992E+01 -1.83475335E+00  6.27981270E+00
  18   18   10     S    16  --   1.37458491E+02  1.62310331E+01 -1.83534179E+00  6.27975030E+00
  19   19   9      S    16  --   1.37451895E+02  1.62149992E+01 -1.83475335E+00  6.27981270E+00
  20   20   11     S    16  --   1.37456582E+02  1.63603846E+01 -1.83829551E+00  6.27984160E+00
  21   21   12     S    16  --   1.37459804E+02  1.62968628E+01 -1.83678722E+00  6.27979448E+00
  22   22   11     S    16  --   1.37456582E+02  1.63603846E+01 -1.83829551E+00  6.27984160E+00
  23   23   12     S    16  --   1.37459804E+02  1.62968628E+01 -1.83678722E+00  6.27979448E+00
  24   24   10     S    16  --   1.37458491E+02  1.62310331E+01 -1.83534179E+00  6.27975030E+00
  25   25   13     Sr   38  --   2.07752504E+02  3.91318724E+01  1.81416119E+00  9.66012277E+00
  26   26   14     Sr   38  --   2.07709698E+02  4.27396718E+01  1.81181209E+00  9.66021921E+00
  27   27   15     Sr   38  --   2.07668155E+02  4.21778629E+01  1.81185248E+00  9.66035190E+00
  28   28   14     Sr   38  --   2.07709698E+02  4.27396718E+01  1.81181209E+00  9.66021921E+00
  29   29   16     Sr   38  --   2.03839976E+02  3.63232585E+01  1.87813843E+00  9.62844301E+00
  30   30   17     Sr   38  --   2.03825013E+02  3.62025451E+01  1.87831551E+00  9.62848783E+00
  31   31   16     Sr   38  --   2.03839976E+02  3.63232585E+01  1.87813843E+00  9.62844301E+00
  32   32   18     Sr   38  --   2.03836878E+02  3.61508457E+01  1.87902027E+00  9.62838811E+00
  33   33   15     Sr   38  --   2.07668155E+02  4.21778629E+01  1.81185248E+00  9.66035190E+00
  34   34   19     Sr   38  --   2.07723464E+02  4.15012678E+01  1.81399528E+00  9.66027849E+00
  35   35   13     Sr   38  --   2.07752504E+02  3.91318724E+01  1.81416119E+00  9.66012277E+00
  36   36   19     Sr   38  --   2.07723464E+02  4.15012678E+01  1.81399528E+00  9.66027849E+00
  37   37   20     Sr   38  --   2.03831496E+02  3.62501301E+01  1.87835385E+00  9.62841298E+00
  38   38   18     Sr   38  --   2.03836878E+02  3.61508457E+01  1.87902027E+00  9.62838811E+00
  39   39   20     Sr   38  --   2.03831496E+02  3.62501301E+01  1.87835385E+00  9.62841298E+00
  40   40   17     Sr   38  --   2.03825013E+02  3.62025451E+01  1.87831551E+00  9.62848783E+00
------------------------------------------------------------------------------------------------
  Sum                            5.20321263E+03  8.18664057E+02  6.42529363E-10  2.56000001E+02
```

critic2 took 16.9 s, reading the grids included, with 16 threads (Intel(R) Xeon(R) Processor).

| Element | Valence | Mean N | Hirshfeld charge (e) | Bader charge (e) |
| --- | --- | --- | --- | --- |
| Sr | 10 | 9.644 | +0.356 | +1.492 |
| H | 1 | 0.972 | +0.028 | +0.233 |
| S | 6 | 6.280 | -0.280 | -1.504 |
| N | 5 | 5.460 | -0.460 | -1.712 |

The nominal charges are oxidation states that were assumed with the composition, and not calculated, so they need not be this structure's. Against them the mean Bader charges are Sr +1.49 for +2 (75%), H +0.23 for +1 (23%), S -1.50 for -2 (75%) and N -1.71 for -3 (57%).

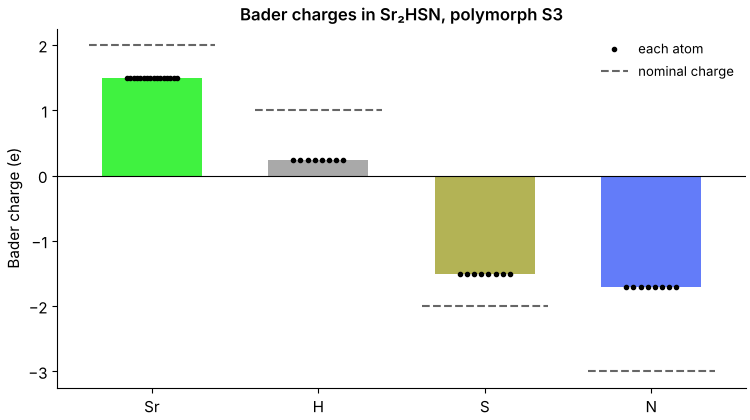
The Bader charge of each atom (dots) and each element's mean (bars), with the assumed nominal charges (dashed).

Neighbours are pairs with no third atom in the sphere that they span, and within 1.2 times either atom's nearest distance, with each distance scaled by the two covalent radii. A contact with under a fifth of the density of the densest one between the same elements is left out, as is one whose line dips twice. Along each pair's straight line the density of all electrons was interpolated, and its least value found. That lies close to the bond critical point of an unbent bond. It is low where closed shells touch, and higher where electrons are shared. Its place divides the distance into two radii.

| Pair | Distance (Å) | In the cell | Least density (e/Å³) | First radius (Å) | Second radius (Å) |
| --- | --- | --- | --- | --- | --- |
| H1–N1 | 1.036 | 2 | 2.115 | 0.28 | 0.76 |
| H2–N2 | 1.036 | 2 | 2.115 | 0.28 | 0.76 |
| H3–N3 | 1.036 | 2 | 2.114 | 0.28 | 0.76 |
| H4–N4 | 1.036 | 2 | 2.114 | 0.28 | 0.76 |
| Sr5–N1 | 2.448 | 2 | 0.283 | 1.27 | 1.18 |
| Sr8–N4 | 2.448 | 2 | 0.283 | 1.27 | 1.18 |
| Sr4–N2 | 2.449 | 2 | 0.283 | 1.27 | 1.18 |
| Sr6–N3 | 2.449 | 2 | 0.282 | 1.27 | 1.18 |
| Sr4–N2 | 2.731 | 4 | 0.192 | 1.37 | 1.37 |
| Sr5–N3 | 2.731 | 4 | 0.192 | 1.37 | 1.37 |
| Sr6–N1 | 2.732 | 4 | 0.192 | 1.37 | 1.37 |
| Sr8–N4 | 2.732 | 4 | 0.192 | 1.37 | 1.37 |
| Sr1–N3 | 2.752 | 4 | 0.181 | 1.40 | 1.35 |
| Sr3–N1 | 2.752 | 4 | 0.181 | 1.40 | 1.35 |
| Sr7–N4 | 2.752 | 4 | 0.182 | 1.40 | 1.35 |
| Sr2–N2 | 2.753 | 4 | 0.181 | 1.40 | 1.35 |
| Sr6–S3 | 2.989 | 4 | 0.167 | 1.40 | 1.58 |
| Sr8–S4 | 2.989 | 4 | 0.166 | 1.40 | 1.58 |
| Sr4–S1 | 2.990 | 4 | 0.166 | 1.41 | 1.58 |
| Sr1–S4 | 2.991 | 4 | 0.166 | 1.41 | 1.59 |
| Sr2–S2 | 2.991 | 4 | 0.166 | 1.41 | 1.59 |
| Sr3–S1 | 2.991 | 4 | 0.166 | 1.41 | 1.59 |
| Sr3–S2 | 2.991 | 2 | 0.165 | 1.41 | 1.59 |
| Sr5–S2 | 2.991 | 4 | 0.166 | 1.41 | 1.59 |
| Sr7–S3 | 2.991 | 4 | 0.166 | 1.41 | 1.59 |
| Sr2–S1 | 2.992 | 2 | 0.164 | 1.41 | 1.59 |
| Sr1–S3 | 2.993 | 2 | 0.164 | 1.41 | 1.59 |
| Sr7–S4 | 2.993 | 2 | 0.164 | 1.41 | 1.59 |
| Sr1–S3 | 3.026 | 2 | 0.156 | 1.42 | 1.60 |
| Sr7–S4 | 3.026 | 2 | 0.156 | 1.42 | 1.60 |
| Sr2–S1 | 3.028 | 2 | 0.156 | 1.42 | 1.60 |
| Sr3–S2 | 3.028 | 2 | 0.155 | 1.42 | 1.60 |
| Sr2–H2 | 2.670 | 4 | 0.119 | 1.50 | 1.17 |
| Sr3–H1 | 2.670 | 4 | 0.119 | 1.50 | 1.17 |
| Sr7–H4 | 2.670 | 4 | 0.119 | 1.50 | 1.17 |
| Sr1–H3 | 2.671 | 4 | 0.119 | 1.50 | 1.18 |
| Sr1–Sr5 | 3.690 | 2 | 0.047 | 1.84 | 1.84 |
| Sr2–Sr4 | 3.691 | 2 | 0.047 | 1.85 | 1.85 |
| Sr3–Sr6 | 3.691 | 2 | 0.047 | 1.85 | 1.85 |
| Sr7–Sr8 | 3.691 | 2 | 0.047 | 1.85 | 1.85 |
| Sr1–Sr7 | 4.165 | 4 | 0.040 | 2.08 | 2.08 |
| Sr2–Sr3 | 4.180 | 4 | 0.040 | 2.05 | 2.13 |
| Sr2–Sr3 | 4.182 | 4 | 0.040 | 2.13 | 2.05 |
| Sr1–Sr7 | 4.197 | 4 | 0.040 | 2.10 | 2.10 |

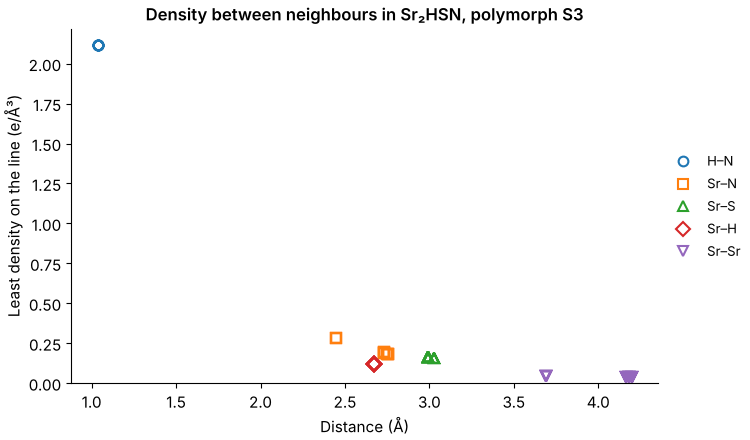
The least electron density on the straight line between each pair of neighbours, against their distance.

This is the density in e/Å³ along the densest contact of each pair of elements, against the share of the way from the first atom to the second.

| Share | H–N, 1.04 Å | Sr–N, 2.45 Å | Sr–S, 2.99 Å | Sr–H, 2.67 Å | Sr–Sr, 3.69 Å |
| --- | --- | --- | --- | --- | --- |
| 0.15 | 2.3 | 18.6 | 7.36 | 12.2 | 3.84 |
| 0.20 | 2.18 | 5.3 | 3.23 | 4.18 | 1.9 |
| 0.25 | 2.12 | 2.99 | 1.83 | 2.5 | 0.825 |
| 0.30 | 2.12 | 1.86 | 0.948 | 1.45 | 0.329 |
| 0.35 | 2.17 | 1.09 | 0.47 | 0.78 | 0.138 |
| 0.40 | 2.25 | 0.624 | 0.251 | 0.408 | 0.0717 |
| 0.45 | 2.37 | 0.381 | 0.174 | 0.223 | 0.0513 |
| 0.50 | 2.52 | 0.289 | 0.174 | 0.143 | 0.0469 |
| 0.55 | 2.71 | 0.3 | 0.225 | 0.119 | 0.0515 |
| 0.60 | 2.93 | 0.395 | 0.326 | 0.128 | 0.0718 |
| 0.65 | 3.19 | 0.588 | 0.49 | 0.164 | 0.137 |
| 0.70 | 3.64 | 0.93 | 0.731 | 0.228 | 0.327 |
| 0.75 | 4.94 | 1.47 | 1.03 | 0.331 | 0.82 |
| 0.80 | 9.72 | 2.26 | 1.34 | 0.497 | 1.89 |
| 0.85 | 27.4 | 3.23 | 2.61 | 0.774 | 3.82 |

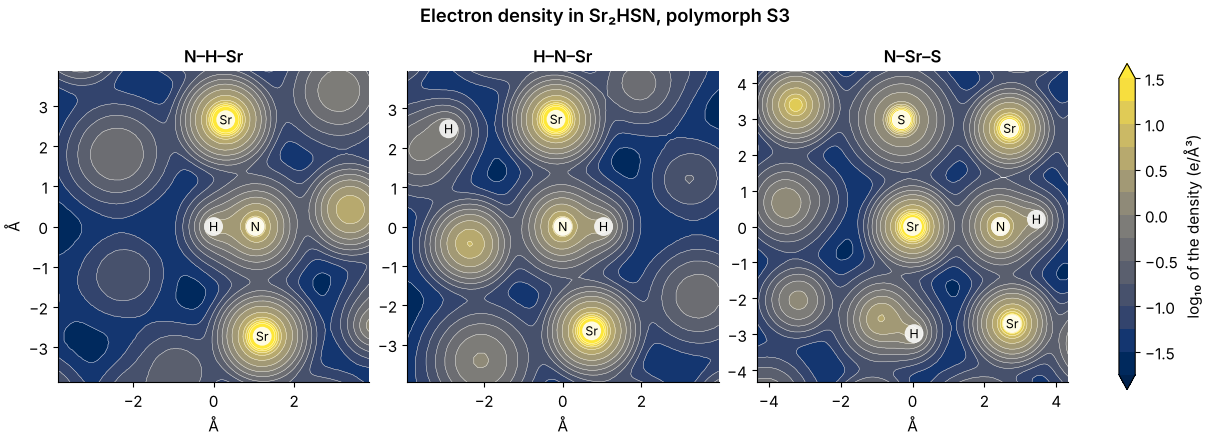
The density of all electrons in planes through N–H–Sr, H–N–Sr and N–Sr–S, with contours a quarter of a decade apart. Atoms within 0.35 Å of a plane are labelled.

The electron localisation function, ELF, is near 1 where electrons pair, 0.5 in a uniform gas, and near 0 between closed shells. It was found from the smooth valence orbitals on a grid of 24×36×192 points, so it is only qualitative near a nucleus, and means nothing inside the cores. These are its values along the same lines.

| Share | H–N | Sr–N | Sr–S | Sr–H | Sr–Sr |
| --- | --- | --- | --- | --- | --- |
| 0.25 | 0.97 | 0.87 | 0.88 | 0.89 | 0.82 |
| 0.30 | 0.95 | 0.86 | 0.81 | 0.87 | 0.52 |
| 0.35 | 0.93 | 0.78 | 0.55 | 0.78 | 0.14 |
| 0.40 | 0.91 | 0.49 | 0.20 | 0.52 | 0.04 |
| 0.45 | 0.87 | 0.20 | 0.09 | 0.20 | 0.03 |
| 0.50 | 0.81 | 0.10 | 0.16 | 0.07 | 0.03 |
| 0.55 | 0.74 | 0.15 | 0.48 | 0.06 | 0.03 |
| 0.60 | 0.64 | 0.39 | 0.75 | 0.12 | 0.04 |
| 0.65 | 0.52 | 0.67 | 0.84 | 0.27 | 0.14 |
| 0.70 | 0.40 | 0.78 | 0.87 | 0.48 | 0.50 |
| 0.75 | 0.28 | 0.81 | 0.85 | 0.67 | 0.80 |

| Pair | Mean ELF where the density is least |
| --- | --- |
| H–N | 0.96 |
| Sr–N | 0.10 |
| Sr–S | 0.09 |
| Sr–H | 0.06 |
| Sr–Sr | 0.04 |

Its maxima above 0.6 that lie over 0.45 Å from every nucleus mark bonding pairs, lone pairs, or the closed outer shell of an anion or a cation. One this close to a heavy atom can lie inside its core. In a void with almost no density the function is unreliable. Those over 0.5 Å beyond the nearest atom's covalent radius aren't listed. This is the highest beside each site.

| Nearest site | ELF | Fractional position | Distance (Å) | Next nearest | Its distance (Å) |
| --- | --- | --- | --- | --- | --- |
| Sr4 | 0.90 | 0.000 0.472 0.521 | 0.78 | H2 | 2.03 |
| Sr8 | 0.90 | 0.500 0.917 0.979 | 0.79 | H4 | 2.03 |
| Sr5 | 0.90 | 0.000 0.472 0.271 | 0.79 | H1 | 2.03 |
| Sr6 | 0.90 | 0.000 0.472 0.771 | 0.79 | H3 | 2.02 |
| Sr1 | 0.89 | 0.000 0.389 0.177 | 0.69 | H3 | 2.28 |
| Sr7 | 0.89 | 0.500 0.000 0.073 | 0.69 | H4 | 2.28 |
| Sr3 | 0.89 | 0.000 0.389 0.677 | 0.69 | H1 | 2.28 |
| Sr2 | 0.89 | 0.000 0.389 0.427 | 0.70 | H2 | 2.27 |
| N2 | 0.88 | 0.333 0.472 0.474 | 0.73 | H2 | 1.47 |
| N1 | 0.88 | 0.333 0.472 0.724 | 0.74 | H1 | 1.48 |
| N4 | 0.88 | 0.333 0.417 0.974 | 0.73 | H4 | 1.48 |
| N3 | 0.88 | 0.167 0.972 0.776 | 0.74 | H3 | 1.48 |
| S1 | 0.87 | 0.667 0.417 0.573 | 0.85 | Sr4 | 2.16 |
| S4 | 0.87 | 0.667 0.472 0.073 | 0.85 | Sr8 | 2.16 |
| S2 | 0.87 | 0.667 0.417 0.323 | 0.85 | Sr5 | 2.16 |
| S3 | 0.87 | 0.833 0.917 0.177 | 0.85 | Sr6 | 2.16 |

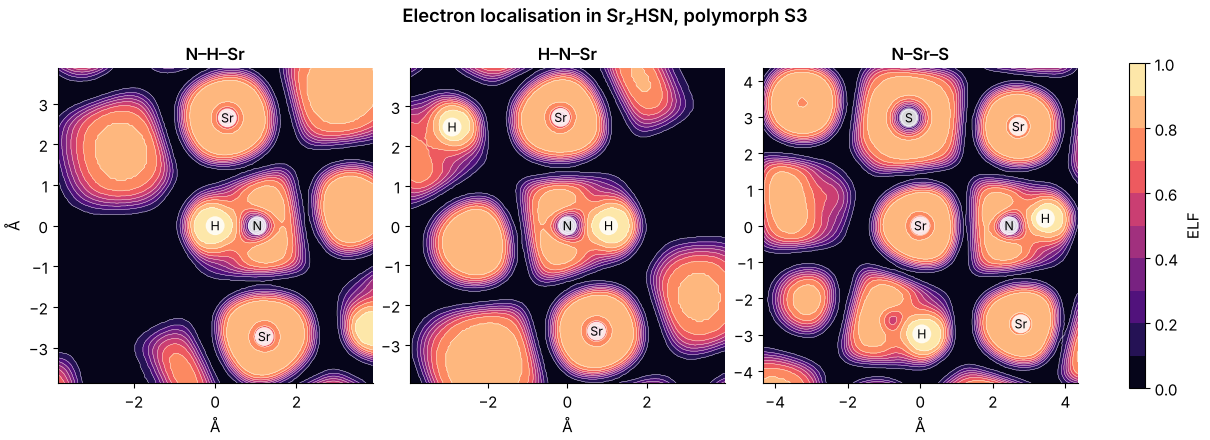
The electron localisation function of the valence electrons in planes through N–H–Sr, H–N–Sr and N–Sr–S. Atoms within 0.35 Å of a plane are labelled, and values inside their cores mean nothing. Any specks or ragged edges where the density is low are numerical noise.

VASP averages an electron's electrostatic energy in the smooth density over a small sphere round each nucleus. Between atoms of one element, a lower energy tends to bind the core electrons more tightly. It isn't a core level, which also feels exchange and correlation, and the true shape of the atom's own shells inside its sphere. So calculated core levels can split by more or less. These are VASP's values in eV, with the atoms in order of atomic number.

```
 average (electrostatic) potential at core
       1 -34.3662       2 -34.3694       3 -34.3698       4 -34.3694       5 -34.3698
       6 -34.3695       7 -34.3662       8 -34.3695       9-120.6532      10-120.6553
      11-120.6551      12-120.6553      13-120.6551      14-120.6555      15-120.6532
      16-120.6555      17-139.2775      18-139.2772      19-139.2775      20-139.2776
      21-139.2783      22-139.2776      23-139.2783      24-139.2772      25 -61.0108
      26 -61.0100      27 -61.0088      28 -61.0100      29 -60.8845      30 -60.8838
      31 -60.8845      32 -60.8842      33 -61.0088      34 -61.0094      35 -61.0108
      36 -61.0094      37 -60.8853      38 -60.8842      39 -60.8853      40 -60.8838
```

| Site | Energy at the core (eV) | Below the element's mean (eV) | Madelung potential of the Bader charges (V) | Of the nominal charges (V) |
| --- | --- | --- | --- | --- |
| Sr1 | -61.011 | +0.06 | -12.92 | -16.88 |
| Sr2 | -61.010 | +0.06 | -12.93 | -16.85 |
| Sr3 | -61.009 | +0.06 | -12.93 | -16.86 |
| Sr4 | -60.885 | -0.06 | -13.13 | -18.57 |
| Sr5 | -60.884 | -0.06 | -13.13 | -18.58 |
| Sr6 | -60.884 | -0.06 | -13.13 | -18.60 |
| Sr7 | -61.009 | +0.06 | -12.92 | -16.88 |
| Sr8 | -60.885 | -0.06 | -13.12 | -18.59 |
| H1 | -34.366 | 0.00 | -11.84 | -25.95 |
| H2 | -34.369 | 0.00 | -11.83 | -25.93 |
| H3 | -34.370 | 0.00 | -11.85 | -25.93 |
| H4 | -34.370 | 0.00 | -11.83 | -25.93 |
| S1 | -139.278 | 0.00 | +12.27 | +16.95 |
| S2 | -139.277 | 0.00 | +12.26 | +16.94 |
| S3 | -139.278 | 0.00 | +12.27 | +16.92 |
| S4 | -139.278 | 0.00 | +12.27 | +16.92 |
| N1 | -120.653 | 0.00 | +17.38 | +32.87 |
| N2 | -120.655 | 0.00 | +17.38 | +32.88 |
| N3 | -120.655 | 0.00 | +17.40 | +32.86 |
| N4 | -120.656 | 0.00 | +17.39 | +32.86 |

The Madelung potentials are Ewald sums over point charges at the other nuclei. A higher one binds electrons more tightly, but it leaves out the atom's own charge and the shapes of its neighbours, so it need not follow small shifts. Their energy, E = ½ Σ qV, is -8.98 eV per atom with the Bader charges and -22.93 with the nominal ones.

## Thermal expansion and heat capacity of polymorph S3

The phonons here are calculated in the learned interatomic potential that was used for the structure search.

A harmonic crystal doesn't expand. A real one does because its frequencies change with strain, so that straining it can lower the phonons' free energy at the cost of some elastic energy. Two routes are taken. The first expands to first order about the static structure, which gives every direction. The second finds the least of the free energy over several volumes, which also gives the bulk modulus against temperature, but it keeps the static shape of the cell at each volume. Neither includes the change of frequency that the phonons' own amplitudes bring.

### Polymorph S3

The structure (Pmn2_1, 40 atoms) was taken from DFT and relaxed again in the learned potential, since phonons need a structure at rest in the forces that are used. Its volume went from 19.276 to 19.081 Å³ per atom, a change of −1.0%, and the furthest that an atom moved within the cell was 0.036 Å. The conventional cell is then a = 4.002, b = 31.954 and c = 5.968 Å, with α = 90.0°, β = 90.0° and γ = 90.0°.

The force constants come from moving each of the 40 atoms of the primitive cell by ±0.02 Å along three axes, in a supercell of 560 atoms whose shortest repeat is 18.3 Å. On a mesh of 18×12×2 wave vectors, which avoids Γ, the frequencies reach 98.29 THz and average 13.54 THz. The lowest is 0.27 THz, so none is imaginary.

The mesh's modes are spread as follows, per atom of the crystal. Each mode is divided among the elements by their shares of its kinetic energy.

| Frequency (THz) | All | H | N | S | Sr |
| --- | --- | --- | --- | --- | --- |
| 0.00 to 3.28 | 0.5446 | 0.0027 | 0.0177 | 0.0447 | 0.4794 |
| 3.28 to 6.55 | 0.9542 | 0.0031 | 0.0257 | 0.2704 | 0.6550 |
| 6.55 to 9.83 | 0.6943 | 0.0179 | 0.3555 | 0.2740 | 0.0469 |
| 9.83 to 13.11 | 0.2069 | 0.0161 | 0.1656 | 0.0100 | 0.0152 |
| 16.38 to 19.66 | 0.4000 | 0.3732 | 0.0225 | 0.0008 | 0.0034 |
| 95.02 to 98.30 | 0.2000 | 0.1870 | 0.0130 | 0.0000 | 0.0000 |

#### Heat capacity and entropy

With x = hν/kT, a mode adds k·x²eˣ/(eˣ − 1)² to the heat capacity, k[x/(eˣ − 1) − ln(1 − e⁻ˣ)] to the entropy, and hν/2 + kT ln(1 − e⁻ˣ) to the free energy. These are averaged over the mesh, and given per atom. The mean square frequency is 719.48 THz², which corresponds to a Debye temperature of (h/k)·√(5⟨ν²⟩/3) = 1662 K.

| T (K) | Free energy (meV) | Energy (meV) | Entropy (k) | Cv (k) | Cv (J/(g K)) |
| --- | --- | --- | --- | --- | --- |
| 0 | 83.97 | 83.97 | 0.0000 | 0.0000 | 0.0000 |
| 30 | 83.93 | 84.12 | 0.0720 | 0.2146 | 0.0401 |
| 40 | 83.83 | 84.38 | 0.1591 | 0.4028 | 0.0753 |
| 50 | 83.65 | 84.81 | 0.2700 | 0.5974 | 0.1117 |
| 75 | 82.72 | 86.59 | 0.5986 | 1.0390 | 0.1943 |
| 100 | 81.06 | 89.22 | 0.9471 | 1.3841 | 0.2588 |
| 125 | 78.65 | 92.49 | 1.2852 | 1.6440 | 0.3074 |
| 150 | 75.53 | 96.26 | 1.6032 | 1.8422 | 0.3445 |
| 200 | 67.36 | 104.84 | 2.1743 | 2.1198 | 0.3964 |
| 250 | 56.91 | 114.38 | 2.6680 | 2.2994 | 0.4300 |
| 300 | 44.46 | 124.57 | 3.0986 | 2.4202 | 0.4526 |
| 350 | 30.28 | 135.19 | 3.4783 | 2.5042 | 0.4683 |
| 400 | 14.55 | 146.11 | 3.8168 | 2.5643 | 0.4795 |
| 450 | −2.56 | 157.26 | 4.1216 | 2.6088 | 0.4878 |
| 500 | −20.93 | 168.58 | 4.3983 | 2.6427 | 0.4942 |
| 600 | −60.98 | 191.58 | 4.8847 | 2.6913 | 0.5033 |
| 700 | −104.92 | 214.92 | 5.3023 | 2.7259 | 0.5097 |
| 800 | −152.22 | 238.54 | 5.6681 | 2.7535 | 0.5149 |
| 900 | −202.49 | 262.37 | 5.9938 | 2.7771 | 0.5193 |
| 1000 | −255.43 | 286.39 | 6.2875 | 2.7979 | 0.5232 |

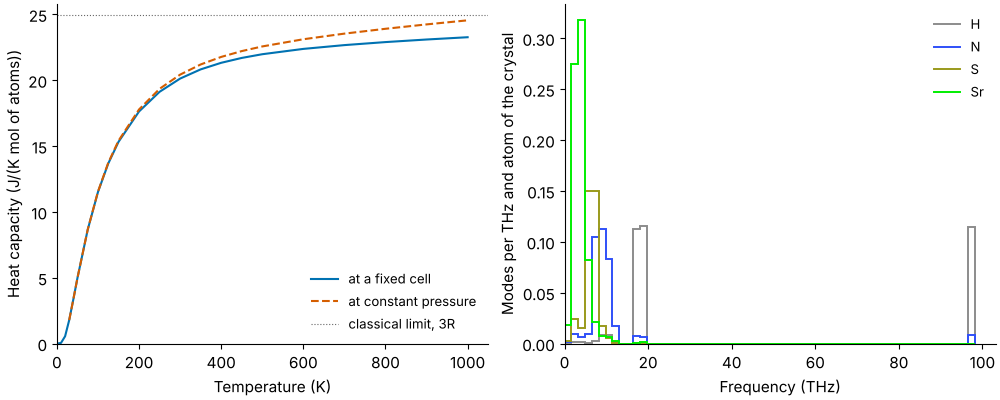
The lattice's heat capacity in S3 (left), and the density of the phonons from which it comes, divided among the elements by their shares of each mode's kinetic energy (right).

#### Stiffness

The cell was strained by ±0.6% in each of the six Voigt directions, with shears as engineering strains, and its atoms were relaxed each time. x, y and z are the Cartesian axes in which the conventional cell's unit vectors are a = (−1.000, 0.000, 0.000), b = (0.000, 1.000, 0.000), c = (0.000, 0.000, −1.000). Stresses are in GPa, and positive in tension.

| Strain | xx | yy | zz | yz | xz | xy | Energy (meV/atom) | Largest shift (Å) |
| --- | --- | --- | --- | --- | --- | --- | --- | --- |
| +xx | 0.681 | 0.225 | 0.173 | 0.000 | 0.000 | 0.000 | 0.245 | 0.008 |
| −xx | −0.703 | −0.237 | −0.177 | 0.000 | 0.000 | 0.000 | 0.250 | 0.008 |
| +yy | 0.225 | 0.648 | 0.151 | 0.000 | 0.000 | 0.000 | 0.232 | 0.012 |
| −yy | −0.237 | −0.661 | −0.156 | 0.000 | 0.000 | 0.000 | 0.236 | 0.013 |
| +zz | 0.172 | 0.152 | 0.580 | 0.000 | 0.000 | 0.000 | 0.209 | 0.014 |
| −zz | −0.179 | −0.155 | −0.612 | 0.000 | 0.000 | 0.000 | 0.216 | 0.015 |
| +yz | 0.000 | 0.002 | −0.001 | 0.173 | 0.000 | 0.000 | 0.062 | 0.007 |
| −yz | 0.000 | 0.002 | −0.001 | −0.173 | 0.000 | 0.000 | 0.062 | 0.007 |
| +xz | 0.001 | −0.002 | 0.000 | 0.000 | 0.132 | 0.000 | 0.047 | 0.016 |
| −xz | 0.001 | −0.002 | 0.000 | 0.000 | −0.132 | 0.000 | 0.047 | 0.016 |
| +xy | −0.006 | −0.005 | −0.002 | 0.000 | 0.000 | 0.305 | 0.109 | 0.004 |
| −xy | −0.006 | −0.005 | −0.002 | 0.000 | 0.000 | −0.305 | 0.109 | 0.004 |

Each column of the stiffness is the difference between two such stresses over 0.012. So C₁₁ = (0.681 − (−0.703))/0.012 = 115.3 GPa. Making the matrix symmetric and giving it the relaxed structure's symmetry changes no entry by more than 0.1 GPa.

| C (GPa) | xx | yy | zz | yz | xz | xy |
| --- | --- | --- | --- | --- | --- | --- |
| xx | 115.3 | 38.5 | 29.2 | 0.0 | 0.0 | 0.0 |
| yy | 38.5 | 109.1 | 25.6 | 0.0 | 0.0 | 0.0 |
| zz | 29.2 | 25.6 | 99.4 | 0.0 | 0.0 | 0.0 |
| yz | 0.0 | 0.0 | 0.0 | 28.8 | 0.0 | 0.0 |
| xz | 0.0 | 0.0 | 0.0 | 0.0 | 22.1 | 0.0 |
| xy | 0.0 | 0.0 | 0.0 | 0.0 | 0.0 | 50.8 |

Its least eigenvalue is 22.1 GPa, so it resists every strain. Its inverse is the compliance S, and one over the sum of S's upper left nine entries is the static bulk modulus under even pressure, 56.1 GPa.

#### Grüneisen parameters

The force constants were calculated again in each of the twelve strained cells. A mode with eigenvector e and angular frequency ω then has γᵢ = −⟨e|∂D/∂εᵢ|e⟩/(2ω²) = −∂ln ω/∂εᵢ, where D is the dynamical matrix, and its volume parameter is the mean of γ along x, y and z. The optical modes at Γ are these. Each tensor is given the relaxed structure's symmetry, since a supercell can have less. Modes within 0.005 THz share their mean. No separate long-range electric term is added to the phonons, so the splitting of longitudinal from transverse optical modes is missing at Γ and rough near it.

| Mode | THz | Mostly | γ xx | γ yy | γ zz | γ volume |
| --- | --- | --- | --- | --- | --- | --- |
| 4 | 0.85 | Sr 79% | 0.22 | −1.65 | 1.44 | 0.01 |
| 5 | 0.85 | Sr 79% | 0.22 | −1.65 | 1.44 | 0.01 |
| 6 | 1.10 | Sr 81% | 3.16 | 3.24 | 1.01 | 2.47 |
| 7 | 1.10 | Sr 81% | 3.16 | 3.24 | 1.01 | 2.47 |
| 8 | 1.57 | Sr 82% | 0.81 | 0.20 | 0.84 | 0.62 |
| 9 | 1.60 | Sr 78% | 0.62 | −0.29 | 1.18 | 0.50 |
| 10 | 1.65 | Sr 77% | 0.67 | 0.01 | 0.99 | 0.56 |
| 11 | 1.76 | Sr 84% | 0.87 | 0.21 | 0.57 | 0.55 |
| 12 | 1.94 | Sr 86% | 3.93 | 3.31 | 1.12 | 2.79 |
| 13 | 2.19 | Sr 84% | 1.24 | 0.63 | 1.18 | 1.02 |
| 14 | 2.20 | Sr 89% | 1.24 | 0.63 | 1.18 | 1.02 |
| 15 | 2.37 | Sr 85% | 0.45 | −0.71 | 1.21 | 0.32 |
| 16 | 2.53 | Sr 85% | 0.56 | −1.07 | 1.48 | 0.32 |
| 17 | 2.54 | Sr 87% | −0.48 | 2.25 | −0.99 | 0.26 |
| 18 | 2.62 | Sr 89% | 0.38 | 2.54 | −0.86 | 0.69 |
| 19 | 2.62 | Sr 89% | 0.38 | 2.54 | −0.86 | 0.69 |
| 20 | 2.72 | Sr 90% | 1.40 | 2.80 | −0.81 | 1.13 |
| 21 | 2.77 | Sr 94% | 2.96 | 3.17 | 0.39 | 2.18 |
| 22 | 2.77 | Sr 94% | 2.96 | 3.17 | 0.39 | 2.18 |
| 23 | 2.87 | Sr 85% | 0.43 | −0.72 | 1.27 | 0.33 |
| 24 | 3.04 | Sr 86% | 0.50 | −0.48 | 1.07 | 0.36 |
| 25 | 3.07 | Sr 81% | 1.97 | 1.98 | 0.38 | 1.45 |
| 26 | 3.07 | Sr 99% | 1.97 | 1.98 | 0.38 | 1.45 |
| 27 | 3.16 | Sr 87% | 1.40 | 2.08 | 0.04 | 1.18 |
| 28 | 3.24 | Sr 86% | 0.41 | 0.01 | 0.92 | 0.44 |
| 29 | 3.39 | Sr 96% | 1.64 | 2.42 | 1.39 | 1.82 |
| 30 | 3.42 | Sr 93% | 0.35 | 2.16 | 0.80 | 1.10 |
| 31 | 3.42 | Sr 96% | 1.09 | 2.36 | 0.94 | 1.46 |
| 32 | 3.42 | Sr 96% | 1.09 | 2.36 | 0.94 | 1.46 |
| 33 | 3.52 | Sr 90% | 1.18 | 1.32 | 0.55 | 1.02 |
| 34 | 3.85 | Sr 92% | 0.76 | 0.33 | 0.46 | 0.51 |
| 35 | 3.91 | Sr 92% | 1.37 | 0.41 | 0.07 | 0.62 |
| 36 | 4.00 | Sr 92% | 1.02 | 0.41 | 0.33 | 0.58 |
| 37 | 4.05 | Sr 94% | 0.87 | 0.38 | 0.55 | 0.60 |
| 38 | 4.34 | Sr 91% | 1.49 | 1.85 | 0.26 | 1.20 |
| 39 | 4.36 | Sr 90% | 1.61 | 2.20 | 0.27 | 1.36 |
| 40 | 4.41 | Sr 94% | 1.12 | 1.21 | 0.56 | 0.96 |
| 41 | 4.47 | Sr 97% | 1.36 | 0.90 | 0.24 | 0.83 |
| 42 | 4.48 | Sr 97% | 1.27 | 0.86 | 0.32 | 0.82 |
| 43 | 4.52 | Sr 98% | 1.52 | 0.84 | 0.23 | 0.86 |
| 44 | 4.86 | Sr 97% | 1.58 | 2.06 | 0.30 | 1.31 |
| 45 | 5.04 | Sr 98% | 1.37 | 1.32 | −0.01 | 0.89 |
| 46 | 5.14 | Sr 95% | 1.51 | 1.72 | 0.02 | 1.08 |
| 47 | 5.14 | Sr 96% | 1.48 | 1.64 | 0.02 | 1.04 |
| 48 | 5.18 | Sr 92% | 1.59 | 1.97 | −0.12 | 1.15 |
| 49 | 5.69 | S 84% | 1.96 | 3.25 | −0.38 | 1.61 |
| 50 | 5.70 | S 83% | 1.96 | 3.21 | −0.36 | 1.60 |
| 51 | 5.70 | S 83% | 1.96 | 3.21 | −0.36 | 1.60 |
| 52 | 5.71 | S 82% | 1.94 | 3.16 | −0.36 | 1.58 |
| 53 | 5.89 | S 87% | 1.68 | 2.95 | 0.04 | 1.56 |
| 54 | 5.90 | S 86% | 1.65 | 2.91 | 0.04 | 1.54 |
| 55 | 5.90 | S 86% | 1.65 | 2.91 | 0.04 | 1.54 |
| 56 | 5.91 | S 86% | 1.64 | 2.87 | 0.06 | 1.52 |
| 57 | 5.96 | S 66% | 1.97 | 1.41 | 2.46 | 1.95 |
| 58 | 6.07 | S 71% | 0.91 | 0.40 | 4.34 | 1.88 |
| 59 | 6.12 | S 74% | 0.19 | −0.17 | 5.67 | 1.90 |
| 60 | 6.27 | S 74% | 0.01 | −0.33 | 6.11 | 1.93 |
| 61 | 6.31 | S 72% | 1.43 | 0.82 | 3.08 | 1.78 |
| 62 | 6.38 | S 72% | 0.78 | 0.43 | 4.63 | 1.95 |
| 63 | 6.45 | S 79% | 0.84 | 0.38 | 3.82 | 1.68 |
| 64 | 6.69 | S 79% | 0.27 | −0.10 | 5.01 | 1.73 |
| 65 | 6.78 | S 78% | 0.67 | 0.29 | 4.57 | 1.84 |
| 66 | 6.81 | S 74% | 1.72 | 1.26 | 2.53 | 1.84 |
| 67 | 7.02 | S 76% | 1.85 | 1.49 | 1.86 | 1.74 |
| 68 | 7.08 | S 78% | 1.48 | 1.16 | 2.56 | 1.73 |
| 69 | 7.34 | S 85% | 1.88 | 1.80 | 0.91 | 1.53 |
| 70 | 7.43 | N 92% | 3.42 | 3.46 | 1.44 | 2.77 |
| 71 | 7.43 | N 92% | 3.42 | 3.46 | 1.44 | 2.77 |
| 72 | 7.44 | N 92% | 3.42 | 3.46 | 1.44 | 2.77 |
| 73 | 7.44 | N 92% | 3.42 | 3.46 | 1.44 | 2.77 |
| 74 | 7.52 | N 90% | 3.44 | 3.49 | 1.41 | 2.78 |
| 75 | 7.52 | N 90% | 3.44 | 3.49 | 1.41 | 2.78 |
| 76 | 7.52 | N 90% | 3.44 | 3.49 | 1.41 | 2.78 |
| 77 | 7.52 | N 89% | 3.44 | 3.49 | 1.41 | 2.78 |
| 78 | 7.92 | N 50% | 2.25 | 1.47 | −0.20 | 1.17 |
| 79 | 8.22 | S 54% | 1.83 | 1.35 | −0.23 | 0.98 |
| 80 | 8.22 | S 55% | 1.83 | 1.35 | −0.23 | 0.98 |
| 81 | 8.71 | N 75% | 1.63 | 0.89 | −0.94 | 0.53 |
| 82 | 8.88 | N 57% | 1.34 | 1.16 | −0.50 | 0.67 |
| 83 | 8.89 | N 57% | 1.72 | 1.13 | −0.68 | 0.72 |
| 84 | 8.93 | N 58% | 1.37 | 1.16 | −0.55 | 0.66 |
| 85 | 9.54 | N 73% | 1.71 | 1.80 | 0.55 | 1.35 |
| 86 | 9.60 | N 72% | 2.01 | 1.52 | 0.52 | 1.35 |
| 87 | 9.71 | N 66% | 1.85 | 1.77 | 0.48 | 1.37 |
| 88 | 9.72 | N 66% | 1.84 | 1.79 | 0.47 | 1.37 |
| 89 | 9.86 | N 63% | 1.90 | 1.77 | 0.40 | 1.36 |
| 90 | 10.71 | N 90% | 0.93 | 0.28 | −0.95 | 0.09 |
| 91 | 10.72 | N 91% | 0.93 | 0.28 | −0.95 | 0.09 |
| 92 | 10.72 | N 90% | 0.93 | 0.28 | −0.95 | 0.09 |
| 93 | 10.73 | N 89% | 0.80 | 0.29 | −0.89 | 0.07 |
| 94 | 11.40 | N 80% | 1.65 | 1.29 | 0.77 | 1.24 |
| 95 | 11.59 | N 78% | 1.73 | 1.39 | 0.72 | 1.28 |
| 96 | 11.61 | N 78% | 1.78 | 1.30 | 0.77 | 1.28 |
| 97 | 16.81 | H 96% | −0.27 | 3.11 | −0.23 | 0.87 |
| 98 | 16.82 | H 95% | −0.27 | 3.11 | −0.20 | 0.88 |
| 99 | 16.83 | H 96% | −0.27 | 3.11 | −0.20 | 0.88 |
| 100 | 16.83 | H 96% | −0.23 | 3.11 | −0.22 | 0.89 |
| 101 | 17.42 | H 96% | −0.28 | 2.92 | −0.26 | 0.79 |
| 102 | 17.42 | H 96% | −0.28 | 2.92 | −0.26 | 0.79 |
| 103 | 17.42 | H 96% | −0.28 | 2.92 | −0.26 | 0.79 |
| 104 | 17.43 | H 96% | −0.26 | 2.89 | −0.22 | 0.81 |
| 105 | 18.96 | H 90% | 1.05 | 0.62 | 2.21 | 1.29 |
| 106 | 19.02 | H 89% | 1.06 | 0.61 | 2.15 | 1.28 |
| 107 | 19.03 | H 89% | 1.03 | 0.68 | 2.23 | 1.31 |
| 108 | 19.11 | H 89% | 1.04 | 0.72 | 2.22 | 1.33 |
| 109 | 19.36 | H 95% | 1.08 | 0.67 | 2.07 | 1.27 |
| 110 | 19.40 | H 93% | 1.09 | 0.59 | 1.96 | 1.21 |
| 111 | 19.53 | H 92% | 1.06 | 0.69 | 2.05 | 1.27 |
| 112 | 19.56 | H 92% | 1.00 | 0.58 | 2.05 | 1.21 |
| 113 | 98.21 | H 93% | −0.03 | −0.04 | 0.24 | 0.06 |
| 114 | 98.21 | H 93% | −0.03 | −0.04 | 0.24 | 0.06 |
| 115 | 98.21 | H 93% | −0.03 | −0.04 | 0.24 | 0.06 |
| 116 | 98.22 | H 93% | −0.03 | −0.04 | 0.24 | 0.06 |
| 117 | 98.24 | H 93% | −0.03 | −0.04 | 0.24 | 0.06 |
| 118 | 98.24 | H 93% | −0.03 | −0.04 | 0.24 | 0.06 |
| 119 | 98.24 | H 93% | −0.03 | −0.04 | 0.24 | 0.06 |
| 120 | 98.24 | H 93% | −0.03 | −0.04 | 0.24 | 0.06 |

Over the whole mesh, with the branches numbered by frequency at each wave vector:

| Branch | Range (THz) | Mean γ | Its standard deviation | Heat capacity at 300 K (k) | Mostly |
| --- | --- | --- | --- | --- | --- |
| 1 | 0.27 to 2.59 | 0.40 | 0.48 | 0.992 | Sr 84% |
| 2 | 0.39 to 2.60 | 0.34 | 0.37 | 0.992 | Sr 84% |
| 3 | 0.57 to 2.64 | 0.53 | 0.52 | 0.991 | Sr 84% |
| 4 | 0.72 to 2.70 | 0.49 | 0.47 | 0.991 | Sr 84% |
| 5 | 0.84 to 2.72 | 0.71 | 0.48 | 0.990 | Sr 86% |
| 6 | 1.11 to 2.80 | 0.66 | 0.37 | 0.989 | Sr 86% |
| 7 | 1.29 to 2.83 | 0.72 | 0.38 | 0.989 | Sr 86% |
| 8 | 1.36 to 2.89 | 0.76 | 0.43 | 0.988 | Sr 87% |
| 9 | 1.50 to 2.98 | 0.97 | 0.49 | 0.987 | Sr 87% |
| 10 | 1.80 to 2.98 | 1.00 | 0.47 | 0.986 | Sr 88% |
| 11 | 1.87 to 3.02 | 0.91 | 0.37 | 0.986 | Sr 88% |
| 12 | 2.01 to 3.03 | 0.92 | 0.38 | 0.985 | Sr 88% |
| 13 | 2.20 to 3.07 | 0.97 | 0.29 | 0.984 | Sr 89% |
| 14 | 2.30 to 3.09 | 1.05 | 0.27 | 0.984 | Sr 89% |
| 15 | 2.33 to 3.12 | 1.07 | 0.29 | 0.983 | Sr 90% |
| 16 | 2.51 to 3.13 | 1.03 | 0.29 | 0.982 | Sr 90% |
| 17 | 2.56 to 3.45 | 1.09 | 0.28 | 0.981 | Sr 91% |
| 18 | 2.61 to 3.49 | 1.13 | 0.28 | 0.980 | Sr 91% |
| 19 | 2.63 to 3.51 | 1.17 | 0.24 | 0.980 | Sr 92% |
| 20 | 2.70 to 3.55 | 1.21 | 0.21 | 0.979 | Sr 92% |
| 21 | 2.74 to 3.59 | 1.28 | 0.19 | 0.978 | Sr 93% |
| 22 | 2.79 to 3.61 | 1.24 | 0.23 | 0.978 | Sr 93% |
| 23 | 2.88 to 3.68 | 1.30 | 0.23 | 0.977 | Sr 93% |
| 24 | 2.91 to 3.72 | 1.25 | 0.21 | 0.976 | Sr 94% |
| 25 | 3.05 to 3.83 | 1.22 | 0.23 | 0.976 | Sr 94% |
| 26 | 3.11 to 3.88 | 1.19 | 0.22 | 0.975 | Sr 93% |
| 27 | 3.12 to 3.92 | 1.17 | 0.24 | 0.974 | Sr 93% |
| 28 | 3.18 to 3.93 | 1.21 | 0.22 | 0.973 | Sr 94% |
| 29 | 3.24 to 3.95 | 1.20 | 0.23 | 0.972 | Sr 94% |
| 30 | 3.25 to 3.97 | 1.22 | 0.21 | 0.971 | Sr 94% |
| 31 | 3.35 to 4.02 | 1.26 | 0.19 | 0.971 | Sr 94% |
| 32 | 3.38 to 4.15 | 1.29 | 0.17 | 0.970 | Sr 95% |
| 33 | 3.50 to 4.42 | 1.24 | 0.24 | 0.967 | Sr 93% |
| 34 | 3.59 to 4.44 | 1.24 | 0.25 | 0.966 | Sr 93% |
| 35 | 3.68 to 4.45 | 1.24 | 0.24 | 0.965 | Sr 93% |
| 36 | 3.77 to 4.48 | 1.29 | 0.22 | 0.964 | Sr 92% |
| 37 | 3.94 to 4.55 | 1.26 | 0.22 | 0.962 | Sr 92% |
| 38 | 4.05 to 4.56 | 1.26 | 0.23 | 0.961 | Sr 92% |
| 39 | 4.17 to 4.71 | 1.23 | 0.25 | 0.959 | Sr 92% |
| 40 | 4.26 to 4.73 | 1.23 | 0.26 | 0.959 | Sr 93% |
| 41 | 4.30 to 5.05 | 1.21 | 0.25 | 0.956 | Sr 92% |
| 42 | 4.38 to 5.06 | 1.27 | 0.25 | 0.955 | Sr 92% |
| 43 | 4.51 to 5.26 | 1.29 | 0.17 | 0.952 | Sr 92% |
| 44 | 4.52 to 5.27 | 1.26 | 0.18 | 0.951 | Sr 92% |
| 45 | 4.63 to 5.44 | 1.17 | 0.18 | 0.949 | Sr 92% |
| 46 | 4.74 to 5.45 | 1.19 | 0.14 | 0.947 | Sr 93% |
| 47 | 4.83 to 5.53 | 1.20 | 0.11 | 0.945 | Sr 93% |
| 48 | 4.87 to 5.60 | 1.20 | 0.09 | 0.944 | Sr 93% |
| 49 | 5.73 to 5.99 | 1.78 | 0.10 | 0.930 | S 79% |
| 50 | 5.73 to 6.07 | 1.76 | 0.11 | 0.929 | S 80% |
| 51 | 5.74 to 6.10 | 1.75 | 0.09 | 0.928 | S 81% |
| 52 | 5.74 to 6.13 | 1.74 | 0.10 | 0.927 | S 82% |
| 53 | 5.86 to 6.19 | 1.72 | 0.10 | 0.926 | S 83% |
| 54 | 5.87 to 6.22 | 1.71 | 0.11 | 0.926 | S 83% |
| 55 | 5.88 to 6.25 | 1.67 | 0.10 | 0.925 | S 83% |
| 56 | 5.89 to 6.29 | 1.66 | 0.09 | 0.924 | S 83% |
| 57 | 5.90 to 6.73 | 1.72 | 0.08 | 0.917 | S 81% |
| 58 | 5.90 to 6.74 | 1.72 | 0.07 | 0.917 | S 81% |
| 59 | 6.08 to 6.75 | 1.69 | 0.08 | 0.915 | S 81% |
| 60 | 6.09 to 6.76 | 1.68 | 0.09 | 0.915 | S 82% |
| 61 | 6.10 to 6.78 | 1.66 | 0.09 | 0.914 | S 82% |
| 62 | 6.13 to 6.80 | 1.65 | 0.09 | 0.913 | S 82% |
| 63 | 6.33 to 6.82 | 1.66 | 0.10 | 0.912 | S 81% |
| 64 | 6.39 to 6.83 | 1.67 | 0.10 | 0.910 | S 80% |
| 65 | 6.66 to 7.05 | 1.65 | 0.15 | 0.906 | S 79% |
| 66 | 6.73 to 7.05 | 1.64 | 0.15 | 0.905 | S 78% |
| 67 | 6.83 to 7.08 | 1.64 | 0.14 | 0.903 | S 77% |
| 68 | 6.87 to 7.18 | 1.62 | 0.15 | 0.902 | S 76% |
| 69 | 6.91 to 7.32 | 1.62 | 0.17 | 0.900 | S 74% |
| 70 | 6.97 to 7.48 | 1.68 | 0.33 | 0.898 | S 69% |
| 71 | 7.02 to 7.55 | 1.66 | 0.34 | 0.897 | S 70% |
| 72 | 7.06 to 7.58 | 1.67 | 0.36 | 0.896 | S 70% |
| 73 | 7.47 to 8.19 | 1.91 | 0.47 | 0.879 | N 89% |
| 74 | 7.49 to 8.27 | 1.90 | 0.48 | 0.878 | N 88% |
| 75 | 7.51 to 8.33 | 1.89 | 0.49 | 0.876 | N 87% |
| 76 | 7.52 to 8.40 | 1.87 | 0.49 | 0.876 | N 87% |
| 77 | 7.54 to 8.48 | 1.82 | 0.39 | 0.873 | N 86% |
| 78 | 7.55 to 8.55 | 1.69 | 0.35 | 0.871 | N 82% |
| 79 | 7.56 to 8.64 | 1.63 | 0.35 | 0.870 | N 80% |
| 80 | 7.57 to 8.66 | 1.60 | 0.37 | 0.869 | N 80% |
| 81 | 8.70 to 9.25 | 1.33 | 0.28 | 0.844 | N 77% |
| 82 | 8.82 to 9.29 | 1.31 | 0.26 | 0.842 | N 76% |
| 83 | 8.90 to 9.30 | 1.31 | 0.25 | 0.841 | N 76% |
| 84 | 8.93 to 9.34 | 1.30 | 0.25 | 0.840 | N 76% |
| 85 | 9.10 to 9.66 | 1.30 | 0.17 | 0.834 | N 76% |
| 86 | 9.12 to 10.18 | 1.28 | 0.16 | 0.830 | N 76% |
| 87 | 9.14 to 10.34 | 1.26 | 0.17 | 0.828 | N 76% |
| 88 | 9.15 to 10.43 | 1.25 | 0.17 | 0.827 | N 76% |
| 89 | 9.71 to 12.04 | 0.65 | 0.31 | 0.789 | N 80% |
| 90 | 9.76 to 12.07 | 0.57 | 0.25 | 0.786 | N 82% |
| 91 | 9.77 to 12.08 | 0.52 | 0.24 | 0.785 | N 82% |
| 92 | 9.80 to 12.13 | 0.50 | 0.24 | 0.784 | N 82% |
| 93 | 9.83 to 12.15 | 0.58 | 0.34 | 0.782 | N 82% |
| 94 | 9.85 to 12.20 | 0.72 | 0.32 | 0.779 | N 80% |
| 95 | 9.86 to 12.28 | 0.78 | 0.31 | 0.774 | N 78% |
| 96 | 9.88 to 12.36 | 0.81 | 0.31 | 0.771 | N 77% |
| 97 | 16.82 to 17.95 | 0.84 | 0.03 | 0.544 | H 93% |
| 98 | 16.84 to 17.96 | 0.84 | 0.02 | 0.544 | H 93% |
| 99 | 16.84 to 17.97 | 0.84 | 0.03 | 0.542 | H 93% |
| 100 | 16.85 to 17.98 | 0.84 | 0.03 | 0.541 | H 93% |
| 101 | 17.10 to 17.99 | 0.83 | 0.03 | 0.535 | H 93% |
| 102 | 17.11 to 17.99 | 0.83 | 0.03 | 0.534 | H 93% |
| 103 | 17.12 to 18.02 | 0.82 | 0.03 | 0.533 | H 93% |
| 104 | 17.12 to 18.06 | 0.84 | 0.04 | 0.532 | H 93% |
| 105 | 18.60 to 19.09 | 1.31 | 0.04 | 0.494 | H 93% |
| 106 | 18.61 to 19.10 | 1.30 | 0.04 | 0.493 | H 93% |
| 107 | 18.61 to 19.11 | 1.30 | 0.04 | 0.492 | H 93% |
| 108 | 18.62 to 19.13 | 1.30 | 0.04 | 0.491 | H 93% |
| 109 | 18.62 to 19.37 | 1.30 | 0.04 | 0.488 | H 95% |
| 110 | 18.63 to 19.42 | 1.29 | 0.04 | 0.488 | H 95% |
| 111 | 18.64 to 19.47 | 1.28 | 0.03 | 0.487 | H 95% |
| 112 | 18.64 to 19.54 | 1.28 | 0.04 | 0.486 | H 95% |
| 113 | 98.20 to 98.27 | 0.06 | 0.00 | 0.000 | H 93% |
| 114 | 98.21 to 98.27 | 0.06 | 0.00 | 0.000 | H 93% |
| 115 | 98.21 to 98.27 | 0.06 | 0.00 | 0.000 | H 93% |
| 116 | 98.21 to 98.28 | 0.06 | 0.00 | 0.000 | H 93% |
| 117 | 98.22 to 98.28 | 0.06 | 0.00 | 0.000 | H 93% |
| 118 | 98.22 to 98.28 | 0.06 | 0.00 | 0.000 | H 93% |
| 119 | 98.22 to 98.28 | 0.06 | 0.00 | 0.000 | H 93% |
| 120 | 98.22 to 98.29 | 0.06 | 0.00 | 0.000 | H 93% |

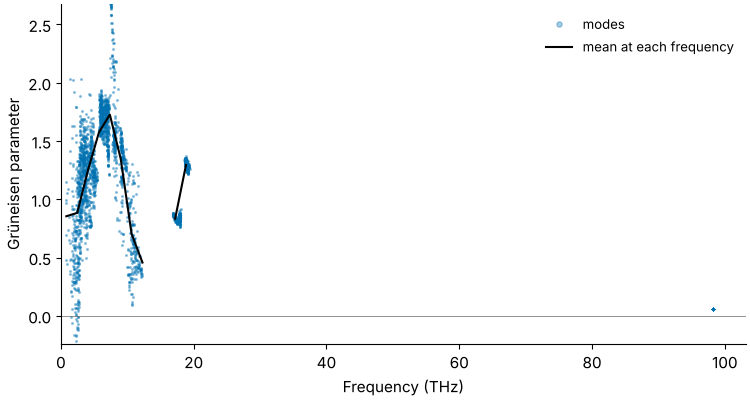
The volume Grüneisen parameters of 2,500 modes of S3 picked at random from the mesh, of which 10 lie outside the plot. A positive one softens as the crystal swells. Modes with a negative one hold 0.8% of the heat capacity at 300 K.

#### Expansion to first order

Warming at a fixed cell builds up a thermal pressure, positive in compression, whose slope with temperature is Σ c·γᵢ/V over the modes, where c is a mode's heat capacity. Letting the cell yield turns that into α = S·Σ c·γ/V. At 300 K, Cv = 2.4202 k per atom and V = 19.081 Å³ per atom, so Cv/V = 1.7512 MPa/K.

| Direction | γ, weighted by heat capacity | Thermal pressure's slope (MPa/K) | α (10⁻⁶/K) |
| --- | --- | --- | --- |
| xx | 1.416 | 2.479 | 14.21 |
| yy | 1.401 | 2.453 | 15.51 |
| zz | 0.936 | 1.639 | 8.34 |
| yz | 0.000 | 0.000 | 0.00 |
| xz | 0.000 | 0.000 | 0.00 |
| xy | 0.000 | 0.000 | 0.00 |

The first three add up to a volume coefficient of 38.1×10⁻⁶/K, and the shears are engineering strains. The tensor's principal values are 8.3, 14.2, 15.5×10⁻⁶/K. Zero-point motion alone swells the static cell by 0.83% in volume. The heat capacity at constant pressure adds T·V·α·C·α, which is 0.0360 k per atom at 300 K.

| T (K) | γ = αBV/Cv | α along a (10⁻⁶/K) | along b | along c | α volume | Volume over the static one (%) | Cp (J/(K mol of atoms)) |
| --- | --- | --- | --- | --- | --- | --- | --- |
| 30 | 0.897 | 1.17 | 0.64 | 0.67 | 2.48 | 0.827 | 1.784 |
| 40 | 0.975 | 2.27 | 1.49 | 1.30 | 5.06 | 0.831 | 3.350 |
| 50 | 1.039 | 3.45 | 2.51 | 2.05 | 8.01 | 0.838 | 4.969 |
| 75 | 1.144 | 6.28 | 5.18 | 3.88 | 15.33 | 0.867 | 8.651 |
| 100 | 1.191 | 8.60 | 7.49 | 5.19 | 21.27 | 0.913 | 11.539 |
| 125 | 1.211 | 10.31 | 9.33 | 6.05 | 25.69 | 0.972 | 13.725 |
| 150 | 1.219 | 11.53 | 10.80 | 6.64 | 28.97 | 1.041 | 15.403 |
| 200 | 1.222 | 12.99 | 12.99 | 7.44 | 33.42 | 1.197 | 17.779 |
| 250 | 1.221 | 13.77 | 14.48 | 7.96 | 36.21 | 1.372 | 19.344 |
| 300 | 1.219 | 14.21 | 15.51 | 8.34 | 38.06 | 1.558 | 20.422 |
| 350 | 1.217 | 14.49 | 16.23 | 8.61 | 39.33 | 1.752 | 21.194 |
| 400 | 1.216 | 14.67 | 16.76 | 8.81 | 40.23 | 1.951 | 21.768 |
| 450 | 1.215 | 14.79 | 17.14 | 8.96 | 40.90 | 2.154 | 22.209 |
| 500 | 1.214 | 14.88 | 17.43 | 9.08 | 41.39 | 2.359 | 22.563 |
| 600 | 1.212 | 15.00 | 17.83 | 9.24 | 42.07 | 2.777 | 23.109 |
| 700 | 1.209 | 15.07 | 18.08 | 9.36 | 42.50 | 3.200 | 23.537 |
| 800 | 1.205 | 15.11 | 18.24 | 9.45 | 42.80 | 3.627 | 23.904 |
| 900 | 1.200 | 15.13 | 18.36 | 9.52 | 43.01 | 4.056 | 24.237 |
| 1000 | 1.196 | 15.15 | 18.43 | 9.58 | 43.16 | 4.487 | 24.546 |

Under 30 K the mesh is too coarse for the few modes that count.

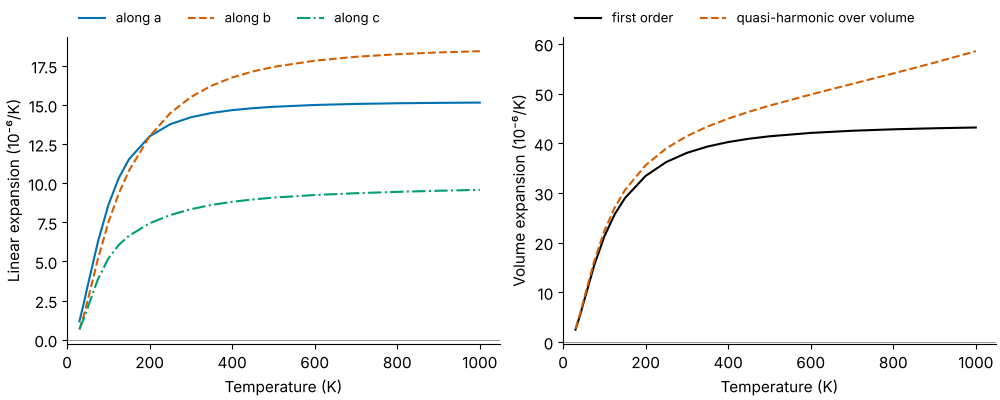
The coefficients of thermal expansion of S3, along the conventional cell's axes to first order (left) and of its volume (right). The quasi-harmonic curve ends where its least free energy leaves the volumes in the fit, or at 1,000 K.

#### The quasi-harmonic approximation over volume

At each of these volumes the cell's shape and the atoms were relaxed in the static potential, and the phonons were calculated again. Energies are in meV per atom, the static one being measured from the static minimum.

| Change (%) | Volume (Å³/atom) | Static energy | Static pressure (GPa) | Lowest mode (THz) | Mean (THz) | Phonons' free energy at 0 K | 300 K | 600 K | 900 K | In the fit |
| --- | --- | --- | --- | --- | --- | --- | --- | --- | --- | --- |
| −3.5 | 18.413 | 4.35 | 2.156 | 0.27 | 13.858 | 85.97 | 48.09 | −54.57 | −193.14 | yes |
| −2.0 | 18.699 | 1.38 | 1.183 | 0.27 | 13.716 | 85.09 | 46.52 | −57.34 | −197.18 | yes |
| −1.0 | 18.890 | 0.34 | 0.576 | 0.27 | 13.625 | 84.52 | 45.48 | −59.18 | −199.86 | yes |
| 0.0 | 19.081 | 0.00 | 0.000 | 0.27 | 13.536 | 83.97 | 44.46 | −60.98 | −202.49 | yes |
| 1.0 | 19.271 | 0.33 | −0.547 | 0.27 | 13.449 | 83.43 | 43.42 | −62.85 | −205.22 | yes |
| 2.0 | 19.462 | 1.29 | −1.062 | 0.25 | 13.362 | 82.89 | 42.34 | −64.79 | −208.06 | yes |
| 3.5 | 19.748 | 3.84 | −1.785 | 0.27 | 13.241 | 82.14 | 40.88 | −67.41 | −211.90 | yes |
| 5.0 | 20.035 | 7.63 | −2.458 | 0.26 | 13.121 | 81.40 | 39.39 | −70.11 | −215.85 | yes |
| 7.0 | 20.416 | 14.47 | −3.262 | 0.25 | 12.957 | 80.38 | 37.17 | −74.17 | −221.82 | yes |
| 9.5 | 20.893 | 25.52 | −4.143 | 0.23 | 12.777 | 79.26 | 34.64 | −78.84 | −228.69 | yes |

The static energy is fitted by a third-order Birch–Murnaghan curve, which gives the calculated pressures within 0.01 GPa, and the phonons' free energy by a parabola, which misses it at 300 K by at most 0.089 meV per atom. Their sum F is least at the equilibrium volume. There B = V·∂²F/∂V², α = (∂s/∂V)/B with s the entropy, and Cp = Cv + T·V·B·α².

| T (K) | Volume (Å³/atom) | B (GPa) | α volume (10⁻⁶/K) | The same to first order | Cp (J/(K mol of atoms)) |
| --- | --- | --- | --- | --- | --- |
| 0 | 19.2375 | 54.9 | 0.0 | 0.0 | 0.000 |
| 50 | 19.2400 | 54.8 | 8.5 | 8.0 | 5.052 |
| 75 | 19.2462 | 54.7 | 16.1 | 15.3 | 8.766 |
| 100 | 19.2555 | 54.4 | 22.4 | 21.3 | 11.661 |
| 125 | 19.2673 | 54.2 | 27.0 | 25.7 | 13.845 |
| 150 | 19.2815 | 53.9 | 30.6 | 29.0 | 15.519 |
| 200 | 19.3131 | 53.3 | 35.6 | 33.4 | 17.888 |
| 250 | 19.3497 | 52.7 | 39.0 | 36.2 | 19.450 |
| 300 | 19.3882 | 52.1 | 41.4 | 38.1 | 20.527 |
| 350 | 19.4297 | 51.4 | 43.4 | 39.3 | 21.301 |
| 400 | 19.4725 | 50.8 | 44.9 | 40.2 | 21.879 |
| 450 | 19.5172 | 50.1 | 46.3 | 40.9 | 22.331 |
| 500 | 19.5631 | 49.5 | 47.6 | 41.4 | 22.698 |
| 600 | 19.6586 | 48.2 | 49.8 | 42.1 | 23.283 |
| 700 | 19.7590 | 46.8 | 51.9 | 42.5 | 23.767 |
| 800 | 19.8638 | 45.4 | 54.0 | 42.8 | 24.210 |
| 900 | 19.9736 | 44.0 | 56.2 | 43.0 | 24.640 |
| 1000 | 20.0883 | 42.6 | 58.5 | 43.2 | 25.069 |

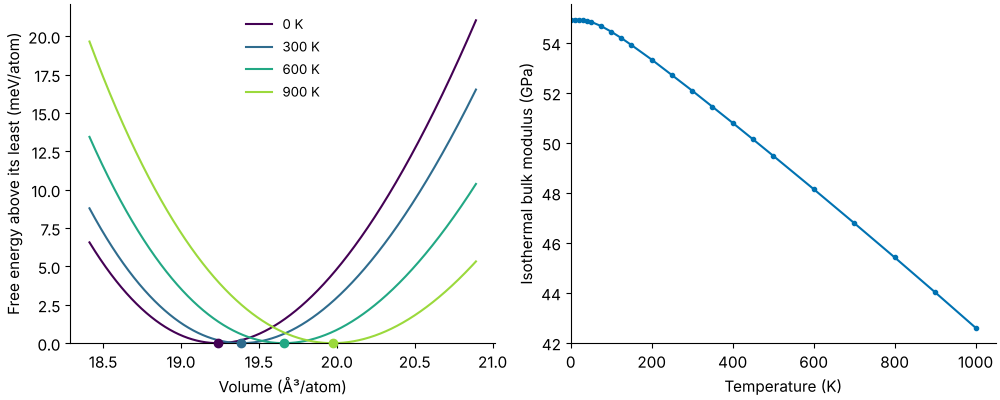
The fitted quasi-harmonic free energy of S3 against volume, each curve measured from its own lowest value, with a dot on each minimum that lies inside the range (left). The bulk modulus is the curvature at the minimum (right).

#### Error bars

The first-order calculation was repeated with a supercell of 320 atoms, a mesh of 12×8×2 and strains of ±1.0%. Its lowest mode is 0.47i THz. At 300 K the two runs give the following.

| Run | α along a (10⁻⁶/K) | along b | along c | α volume | γ = αBV/Cv | Static B (GPa) | Cp (J/(K mol of atoms)) | Entropy (J/(K mol of atoms)) |
| --- | --- | --- | --- | --- | --- | --- | --- | --- |
| Main | 14.21 | 15.51 | 8.34 | 38.06 | 1.22 | 56.09 | 20.42 | 25.76 |
| Repeated | 14.49 | 15.38 | 8.19 | 38.06 | 1.22 | 56.08 | 20.42 | 25.76 |

The fit over volume was repeated without an outer volume.

| Fit | B (GPa) | α volume (10⁻⁶/K) |
| --- | --- | --- |
| All volumes | 52.09 | 41.43 |
| Without the smallest | 52.04 | 41.31 |
| Without the largest | 52.08 | 41.44 |

The potential was tested against r²SCAN+rVV10 in a cell of 40 atoms of S3, at rest and with every atom moved at random by about 0.06 Å along each axis, one way and then the opposite way. The part of the forces that changes sign is harmonic, and the part that keeps its sign is anharmonic.

| Part | DFT's rms force (eV/Å) | The potential's over DFT's, by least squares | Rms miss |
| --- | --- | --- | --- |
| Harmonic | 0.8883 | 1.01 | 2% |
| Anharmonic | 0.2236 | 1.02 | 3% |

Scaling each set of constants to match DFT gives a further row. The expansion goes as the cubic constants over the square of the harmonic ones, γ as their plain ratio, B as the harmonic ones, and the entropy as −1.5R times their logarithm.

| Value | Source | Arithmetic | Change |
| --- | --- | --- | --- |
| Volume expansion, first order (10⁻⁶/K) | supercell, mesh and strain | 38.06 − 38.06 | 0.00 |
| Volume expansion, first order (10⁻⁶/K) | the two theories | 41.43 − 38.06 | 3.37 |
| Volume expansion, first order (10⁻⁶/K) | the overall force ratio to DFT | 38.06 × (1.01²/1.02 − 1) | 0.00 |
| Volume expansion, quasi-harmonic over volume (10⁻⁶/K) | the two theories | 38.06 − 41.43 | −3.37 |
| Volume expansion, quasi-harmonic over volume (10⁻⁶/K) | the fit's range | 41.31 − 41.43 | −0.12 |
| Volume expansion, quasi-harmonic over volume (10⁻⁶/K) | the overall force ratio to DFT | 41.43 × (1.01²/1.02 − 1) | 0.00 |
| Grüneisen parameter, αBV/Cv | supercell, mesh and strain | 1.22 − 1.22 | 0.00 |
| Grüneisen parameter, αBV/Cv | the two theories | 3.37 × 0.0320, which is BV/Cv in 10⁶ K | 0.11 |
| Grüneisen parameter, αBV/Cv | the overall force ratio to DFT | 1.22 × (1.01/1.02 − 1) | −0.01 |
| Cp (J/(K mol of atoms)) | supercell, mesh and strain | 20.42 − 20.42 | 0.00 |
| Cp (J/(K mol of atoms)) | the expansion's bar | 2 × 3.37/38.06 × 0.30, which is Cp − Cv | 0.05 |
| Vibrational entropy (J/(K mol of atoms)) | supercell, mesh and strain | 25.76 − 25.76 | 0.00 |
| Vibrational entropy (J/(K mol of atoms)) | the overall force ratio to DFT | 1.5R × ln 1.01 | 0.12 |
| Static bulk modulus (GPa) | supercell, mesh and strain | 56.08 − 56.09 | −0.01 |
| Static bulk modulus (GPa) | the overall force ratio to DFT | 56.09 × (1/1.01 − 1) | −0.56 |
| Bulk modulus, quasi-harmonic over volume (GPa) | the fit's range | 52.04 − 52.09 | −0.05 |
| Bulk modulus, quasi-harmonic over volume (GPa) | the overall force ratio to DFT | 52.09 × (1/1.01 − 1) | −0.52 |

A value's bar is the root of the sum of the squares of its changes, and at least one in the last place that is printed.

### The polymorph's values

| At 300 K | Value | Error bar | The bar covers |
| --- | --- | --- | --- |
| Volume expansion, first order (10⁻⁶/K) | 38.1 | ±3.4 | supercell, mesh and strain; the two theories; the overall force ratio to DFT |
| Volume expansion, quasi-harmonic over volume (10⁻⁶/K) | 41.4 | ±3.4 | the two theories; the fit's range; the overall force ratio to DFT |
| Grüneisen parameter, αBV/Cv | 1.22 | ±0.11 | supercell, mesh and strain; the two theories; the overall force ratio to DFT |
| Cp (J/(K mol of atoms)) | 20.42 | ±0.05 | supercell, mesh and strain; the expansion's bar |
| Vibrational entropy (J/(K mol of atoms)) | 25.76 | ±0.12 | supercell, mesh and strain; the overall force ratio to DFT |
| Static bulk modulus (GPa) | 56.1 | ±0.6 | supercell, mesh and strain; the overall force ratio to DFT |
| Bulk modulus, quasi-harmonic over volume (GPa) | 52.1 | ±0.5 | the fit's range; the overall force ratio to DFT |
| Cp (J/(g K)) | 0.459 | ±0.001 | supercell, mesh and strain; the expansion's bar |
| Debye temperature of the hot limit, from the mean square frequency (K) | 1662 | not calculated | nothing |

The linear expansion of S3 at 300 K, to first order and in 10⁻⁶/K, is:

| Run | Along a | Along b | Along c | Least principal value | Middle | Greatest |
| --- | --- | --- | --- | --- | --- | --- |
| Main | 14.2 | 15.5 | 8.3 | 8.3 | 14.2 | 15.5 |
| Repeated with other settings | 14.5 | 15.4 | 8.2 | 8.2 | 14.5 | 15.4 |

As a test, six supercells were drawn from the harmonic phonons' own distribution of displacements, with zero-point motion. This is the rms force that the harmonic constants miss in them, as a share of the whole, at the first of 100, 300 and 600 K where it passes 40%. A large share need not shift an element's mean frequency much.

| T (K) | All atoms of S3 | H | N | S | Sr |
| --- | --- | --- | --- | --- | --- |
| 100 | 54% | 55% | 55% | 13% | 24% |

No bar covers anharmonicity beyond the quasi-harmonic level or the functional's error. The test against DFT enters only as overall ratios of the forces in a fixed cell, and strains nothing, so the potential's error can be far over these bars, most of all in the bulk modulus. In S3 54% of the rms force at 100 K isn't harmonic, so its values at that temperature and above are rough. No separate long-range electric term is added to the phonons, so the splitting of longitudinal from transverse optical modes is missing at Γ and rough near it. Values above room temperature assume that the phase survives.

## Inelastic neutron scattering of polymorph S3

The phonons here are calculated in the learned interatomic potential that was used for the structure search.

A neutron that creates a phonon loses that phonon's energy, so the scattering at each momentum transfer Q maps the spectrum. For one mode of angular frequency ω and eigenvector e, the strength is |Σ b·exp(−Q·U·Q/2)·(Q·e)/√m|²·(n + 1)·ħ/(2ω). Σ runs over the primitive cell's N atoms, b is the natural element's coherent scattering length in pymatgen's table, U the atom's mean square displacement, m its mass and n the mode's occupation. The dynamical matrix is taken at Q with the atoms' positions in its phases, so e already holds the phase factor through which the atoms interfere. S(Q, E) is the sum of the strengths in an energy bin, averaged over the directions of Q, and divided by N and by the bin's width. Modes under 0.1 THz are left out.

### Polymorph S3

The phonons are the learned potential's, from a supercell of 560 atoms. In each of 40 shells of Q, 0.25 1/Å thick, 100 vectors were drawn at random. The table gives S(Q, E) in thousandths of fm² per meV and atom, averaged over ranges of Q in 1/Å. Empty rows are skipped. Below the optical modes the scattering comes from few of the vectors, and is the least sure. Warming fills the low modes, but its thermal factor also weakens every one-phonon line, so the warm spectrum can lie under the cold one at high energies.

| Energy (meV) | 20 K, Q 0 to 2 | 20 K, Q 2 to 4 | 20 K, Q 4 to 6 | 20 K, Q 6 to 8 | 20 K, Q 8 to 10 | 300 K, Q 2 to 10 |
| --- | --- | --- | --- | --- | --- | --- |
| 0.0 to 2.6 | 0.1 | 4.4 | 5.6 | 5.2 | 76.9 | 149.0 |
| 2.6 to 5.2 | 0.4 | 13.3 | 14.2 | 32.9 | 66.7 | 139.4 |
| 5.2 to 7.8 | 1.1 | 19.0 | 40.5 | 67.8 | 98.7 | 174.2 |
| 7.8 to 10.4 | 3.1 | 33.6 | 84.7 | 146.7 | 213.9 | 277.3 |
| 10.4 to 13.0 | 5.4 | 48.2 | 121.3 | 195.7 | 295.6 | 319.0 |
| 13.0 to 15.6 | 4.2 | 32.1 | 84.4 | 150.5 | 219.0 | 200.1 |
| 15.6 to 18.2 | 3.0 | 18.3 | 49.1 | 86.1 | 131.5 | 103.5 |
| 18.2 to 20.7 | 2.8 | 17.6 | 45.2 | 77.8 | 132.4 | 90.3 |
| 20.7 to 23.3 | 1.0 | 6.3 | 15.0 | 26.1 | 40.9 | 27.3 |
| 23.3 to 25.9 | 2.2 | 12.3 | 30.0 | 52.3 | 81.4 | 50.7 |
| 25.9 to 28.5 | 2.2 | 13.6 | 34.4 | 59.4 | 90.2 | 54.2 |
| 28.5 to 31.1 | 3.0 | 20.6 | 48.6 | 84.0 | 125.5 | 74.0 |
| 31.1 to 33.7 | 6.7 | 53.3 | 144.7 | 234.0 | 344.2 | 195.8 |
| 33.7 to 36.3 | 2.3 | 20.7 | 57.7 | 97.5 | 135.3 | 76.4 |
| 36.3 to 38.9 | 5.0 | 56.9 | 152.1 | 232.9 | 323.5 | 180.8 |
| 38.9 to 41.5 | 1.5 | 15.2 | 41.0 | 58.0 | 102.4 | 48.8 |
| 41.5 to 44.1 | 2.1 | 23.8 | 63.6 | 78.1 | 128.6 | 65.0 |
| 44.1 to 46.7 | 2.3 | 31.1 | 62.1 | 85.6 | 146.7 | 70.4 |
| 46.7 to 49.3 | 1.4 | 11.3 | 27.8 | 36.5 | 65.5 | 29.6 |
| 49.3 to 51.9 | 0.6 | 4.8 | 7.2 | 12.7 | 16.5 | 8.7 |
| 67.4 to 70.0 | 0.7 | 5.3 | 6.6 | 7.0 | 6.6 | 4.6 |
| 70.0 to 72.6 | 6.6 | 32.6 | 43.9 | 52.4 | 44.2 | 30.5 |
| 72.6 to 75.2 | 8.1 | 39.6 | 74.7 | 78.5 | 64.6 | 45.1 |
| 75.2 to 77.8 | 4.3 | 21.8 | 36.4 | 42.7 | 37.7 | 24.7 |
| 77.8 to 80.4 | 8.4 | 46.6 | 85.3 | 88.5 | 74.5 | 53.0 |
| 80.4 to 83.0 | 0.1 | 0.9 | 1.0 | 0.8 | 1.0 | 0.7 |
| 404.6 to 407.2 | 2.4 | 10.8 | 25.4 | 47.7 | 39.5 | 21.2 |

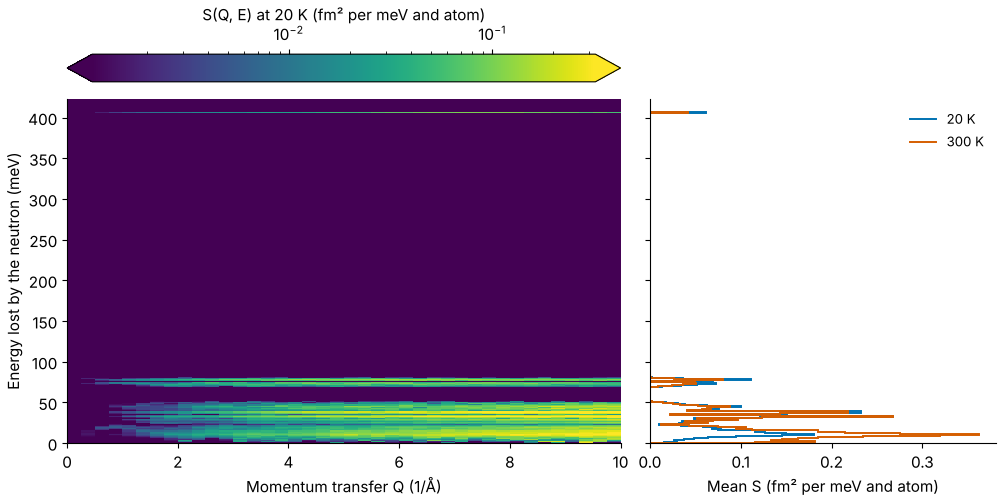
The coherent one-phonon scattering by a powder of S3 at 20 K (left, on a logarithmic scale), and its mean over Q from 2 to 10 1/Å at two temperatures (right). The speckle comes from sampling 100 vectors in each shell of Q.

These are the peaks of the mean spectrum at 20 K. A peak is a bin, 1.30 meV wide, that stands over three combined standard errors above the dip between it and any higher one. The search starts after the first bin that lies wholly above 0.1 THz, and at most the ten highest are listed.

| Energy (meV) | THz | S (fm² per meV and atom) | Standard error of S over ten batches of directions |
| --- | --- | --- | --- |
| 11.0 | 2.67 | 0.1803 | ±0.0037 |
| 18.8 | 4.55 | 0.0783 | ±0.0021 |
| 25.3 | 6.11 | 0.0559 | ±0.0010 |
| 29.2 | 7.05 | 0.0908 | ±0.0014 |
| 33.1 | 8.00 | 0.2674 | ±0.0058 |
| 38.3 | 9.25 | 0.2322 | ±0.0047 |
| 44.7 | 10.82 | 0.1004 | ±0.0039 |
| 73.3 | 17.72 | 0.0729 | ±0.0021 |
| 78.5 | 18.97 | 0.1108 | ±0.0018 |
| 406.5 | 98.30 | 0.0617 | ±0.0012 |

### Limits

As a test, six supercells were drawn from the harmonic phonons' own distribution of displacements, with zero-point motion. This is the rms force that the harmonic constants miss in them, as a share of the whole, at the first of 100, 300 and 600 K where it passes 40%. A large share need not shift an element's mean frequency much.

| T (K) | All atoms of S3 | H | N | S | Sr |
| --- | --- | --- | --- | --- | --- |
| 100 | 54% | 55% | 55% | 13% | 24% |

The bars cover the sampling alone. Incoherent scattering, absorption, scattering by several phonons and the modes' widths are left out, as is which Q and E an instrument can reach. In S3 54% of the rms force at 100 K isn't harmonic, so its values at that temperature and above are rough. No separate long-range electric term is added to the phonons, so the splitting of longitudinal from transverse optical modes is missing at Γ and rough near it. Ordinary hydrogen scatters mostly incoherently, so a measured spectrum would follow its own motion instead.

## Powder patterns and thermal motion of polymorph S3

DFT here is VASP in r²SCAN+rVV10.

The phonons here are calculated in the learned interatomic potential that was used for the structure search.

A powder pattern is how a laboratory would recognise the phase. The lines' places follow from the cell by Bragg's law, λ = 2d sin θ, and their strengths from the structure factor F = Σ f·exp(−2π² g·U·g)·exp(2πi g·r), summed over the atoms. Here g is the reciprocal vector of length 1/d, r an atom's place, U its tensor of mean square displacements, and f its scattering strength. For X-rays f starts at the atomic number and falls with sin θ/λ, and for neutrons it's a fixed length, which doesn't grow with the atomic number. Both come from standard tables for neutral, natural atoms. The wavelength is set to λ = 1.5406 Å (copper Kα₁) throughout.

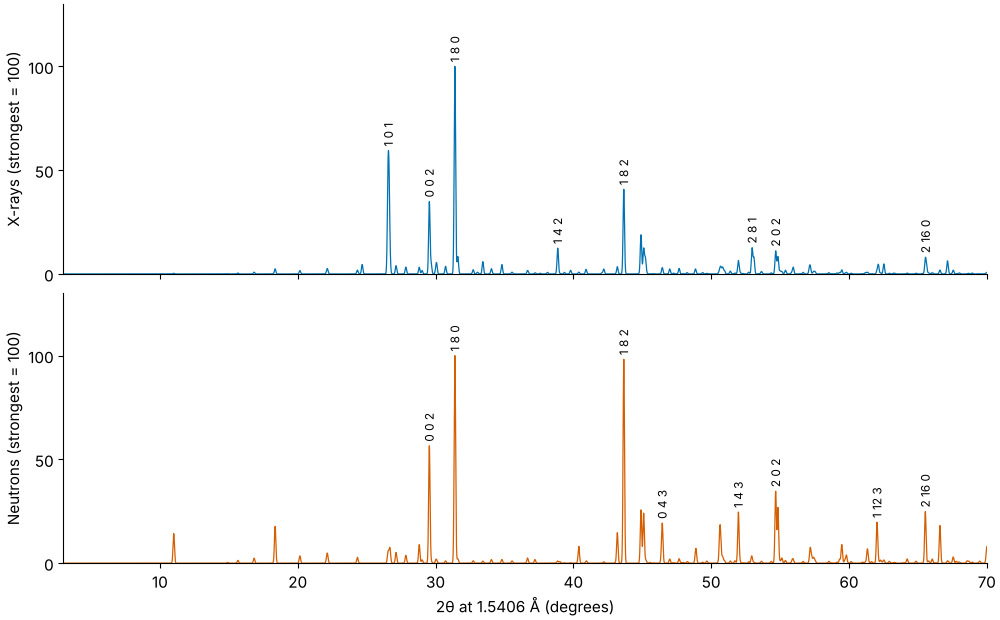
The calculated powder pattern of S3, for X-rays (top) and neutrons (bottom). Lines are given a full width of 0.12°, and some strong peaks are labelled, in the conventional cell of S3, by the reflection that adds the most at their top.

### Polymorph S3

DFT's static cell, in Pmn2_1, has a = 4.015, b = 31.928 and c = 6.015 Å, with α = 90.0°, β = 90.0° and γ = 90.0°. The thermal strain comes from the learned potential's phonons in twelve strained cells. To first order it is the elastic compliance times Σ E·γ/V, where E is a mode's energy with its zero-point part, γ its Grüneisen tensor and V the volume. At 300 K that gives 0.47%, 0.66% and 0.44% along a, b and c. The cell then has a = 4.034, b = 32.138 and c = 6.041 Å, with α = 90.0°, β = 90.0° and γ = 90.0°, which is 1.6% larger in volume. The fractional coordinates are left as DFT's.

#### Thermal motion

An atom of mass m has U = Σ E·e·e*/(m·ω²), averaged over the mesh's wave vectors and summed over the branches, where E is a mode's energy with its zero-point part and e the atom's part of its eigenvector. These come from the learned potential's harmonic phonons, on a mesh of 18×12×2. A finite mesh misses a little of the longest waves' motion. At 300 K the distinct sites have the following, in Å², with B = 8π²U for the mean.

| Element and Wyckoff letter | x | y | z | Least U | Middle | Greatest | Mean U | B |
| --- | --- | --- | --- | --- | --- | --- | --- | --- |
| H a | 0.0000 | 0.7038 | 0.7810 | 0.0142 | 0.0407 | 0.0451 | 0.0333 | 2.63 |
| H a | 0.0000 | 0.4538 | 0.7816 | 0.0142 | 0.0408 | 0.0451 | 0.0334 | 2.63 |
| H a | 0.5000 | 0.7961 | 0.2803 | 0.0142 | 0.0407 | 0.0452 | 0.0334 | 2.63 |
| H a | 0.0000 | 0.9538 | 0.1077 | 0.0142 | 0.0407 | 0.0452 | 0.0333 | 2.63 |
| N a | 0.0000 | 0.7168 | 0.9386 | 0.0097 | 0.0098 | 0.0113 | 0.0103 | 0.81 |
| N a | 0.0000 | 0.4669 | 0.9393 | 0.0097 | 0.0097 | 0.0113 | 0.0103 | 0.81 |
| N a | 0.5000 | 0.7832 | 0.4381 | 0.0098 | 0.0098 | 0.0113 | 0.0103 | 0.81 |
| N a | 0.0000 | 0.9668 | 0.9499 | 0.0097 | 0.0098 | 0.0113 | 0.0103 | 0.81 |
| S a | 0.5000 | 0.4116 | 0.4464 | 0.0078 | 0.0086 | 0.0096 | 0.0087 | 0.68 |
| S a | 0.5000 | 0.6616 | 0.4463 | 0.0078 | 0.0087 | 0.0096 | 0.0087 | 0.69 |
| S a | 0.0000 | 0.8384 | 0.9448 | 0.0078 | 0.0087 | 0.0096 | 0.0087 | 0.69 |
| S a | 0.5000 | 0.9116 | 0.4431 | 0.0078 | 0.0087 | 0.0096 | 0.0087 | 0.69 |
| Sr a | 0.0000 | 0.8421 | 0.4421 | 0.0075 | 0.0086 | 0.0090 | 0.0084 | 0.66 |
| Sr a | 0.5000 | 0.4079 | 0.9434 | 0.0075 | 0.0087 | 0.0090 | 0.0084 | 0.66 |
| Sr a | 0.5000 | 0.6579 | 0.9432 | 0.0074 | 0.0087 | 0.0090 | 0.0084 | 0.66 |
| Sr a | 0.0000 | 0.4781 | 0.3420 | 0.0073 | 0.0074 | 0.0101 | 0.0083 | 0.65 |
| Sr a | 0.0000 | 0.7281 | 0.3412 | 0.0073 | 0.0074 | 0.0101 | 0.0083 | 0.65 |
| Sr a | 0.5000 | 0.7719 | 0.8408 | 0.0073 | 0.0074 | 0.0101 | 0.0083 | 0.65 |
| Sr a | 0.5000 | 0.9079 | 0.9458 | 0.0075 | 0.0086 | 0.0090 | 0.0084 | 0.66 |
| Sr a | 0.0000 | 0.9781 | 0.5473 | 0.0073 | 0.0075 | 0.0101 | 0.0083 | 0.65 |

| T (K) | Mean U of H | Mean U of N | Mean U of S | Mean U of Sr |
| --- | --- | --- | --- | --- |
| 0 | 0.0232 | 0.0044 | 0.0028 | 0.0017 |
| 100 | 0.0247 | 0.0053 | 0.0039 | 0.0032 |
| 200 | 0.0283 | 0.0075 | 0.0061 | 0.0057 |
| 300 | 0.0333 | 0.0103 | 0.0087 | 0.0083 |
| 400 | 0.0395 | 0.0132 | 0.0114 | 0.0110 |
| 600 | 0.0532 | 0.0192 | 0.0168 | 0.0164 |
| 900 | 0.0753 | 0.0284 | 0.0250 | 0.0246 |

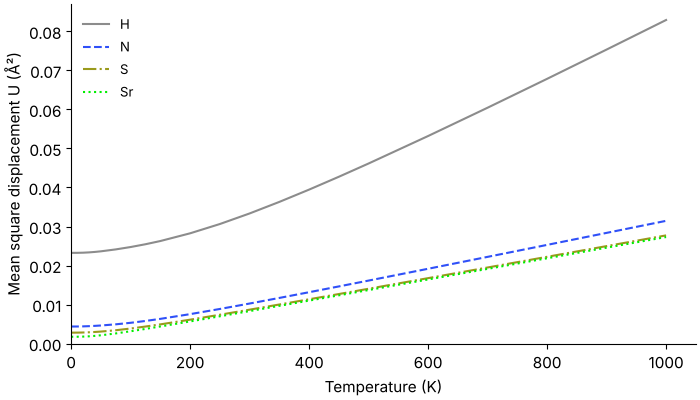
The harmonic mean square displacement along one direction in S3, averaged over directions and over each element's atoms. What remains at 0 K is zero-point motion.

#### The strongest X-ray line, worked through

For 1 8 0, d = 2.8464 Å, so 2θ = 31.40° and sin θ/λ = 0.1757 per Å. Each element's sum is over its atoms in the calculated cell of 40, and holds their phases and thermal factors.

| Element | f (electrons) | Sum, real part | Imaginary part |
| --- | --- | --- | --- |
| H | 0.64 | 0.000 | −5.282 |
| N | 4.96 | 0.000 | −7.774 |
| S | 11.80 | 0.000 | −7.555 |
| Sr | 31.04 | 0.000 | −14.809 |

Adding f times each sum gives |F| = 590.8 electrons. The line's strength is |F|² times the number of equivalent reflections, 4, times the Lorentz and polarisation factor (1 + cos²2θ)/(sin²θ·cos θ) = 24.5. Neutrons have the same form without the factor 1 + cos²2θ.

#### Lines

From 2θ = 3.1° to 70°, 94 distinct reflections reach 1% of the strongest for X-rays or for neutrons. Reflections that overlap are listed apart.

| h k l | d (Å) | 2θ (°) | Equivalents | X-ray F (electrons) | X-ray strength (strongest = 100) | Neutron F (fm) | Neutron strength (strongest = 100) |
| --- | --- | --- | --- | --- | --- | --- | --- |
| 0 4 0 | 8.0344 | 11.00 | 2 | 15.7 | 0.3 | 34.4 | 14.3 |
| 0 2 1 | 5.6546 | 15.66 | 4 | 19.0 | 0.4 | 10.6 | 1.3 |
| 0 3 1 | 5.2620 | 16.84 | 4 | 28.6 | 0.9 | 15.2 | 2.4 |
| 0 4 1 | 4.8284 | 18.36 | 4 | 53.1 | 2.5 | 44.9 | 17.8 |
| 0 5 1 | 4.4019 | 20.16 | 4 | 47.4 | 1.6 | 21.8 | 3.5 |
| 0 8 0 | 4.0172 | 22.11 | 2 | 61.7 | 1.1 | 27.1 | 2.3 |
| 0 6 1 | 4.0078 | 22.16 | 4 | 55.6 | 1.8 | 23.3 | 3.3 |
| 0 7 1 | 3.6553 | 24.33 | 4 | 61.6 | 1.9 | 23.6 | 2.8 |
| 1 4 0 | 3.6049 | 24.68 | 4 | 98.2 | 4.6 | 0.7 | 0.0 |
| 1 0 1 | 3.3546 | 26.55 | 4 | 320.6 | 42.1 | 33.1 | 4.7 |
| 0 8 1 | 3.3451 | 26.63 | 4 | 301.1 | 36.9 | 25.0 | 2.7 |
| 1 1 1 | 3.3365 | 26.70 | 8 | 73.8 | 4.4 | 27.0 | 6.2 |
| 1 2 1 | 3.2838 | 27.13 | 8 | 71.8 | 4.0 | 25.0 | 5.2 |
| 1 3 1 | 3.2013 | 27.85 | 8 | 67.3 | 3.4 | 21.9 | 3.8 |
| 1 4 1 | 3.0956 | 28.82 | 8 | 68.9 | 3.3 | 34.8 | 9.0 |
| 0 9 1 | 3.0740 | 29.02 | 4 | 70.1 | 1.7 | 20.9 | 1.6 |
| 0 0 2 | 3.0205 | 29.55 | 2 | 463.9 | 35.1 | 179.6 | 56.7 |
| 0 1 2 | 3.0073 | 29.68 | 4 | 120.8 | 4.7 | 16.2 | 0.9 |
| 1 5 1 | 2.9739 | 30.02 | 8 | 55.3 | 1.9 | 13.4 | 1.2 |
| 0 2 2 | 2.9685 | 30.08 | 4 | 118.3 | 4.4 | 17.8 | 1.1 |
| 0 3 2 | 2.9072 | 30.73 | 4 | 111.1 | 3.7 | 18.3 | 1.1 |
| 1 8 0 | 2.8464 | 31.40 | 4 | 590.8 | 100.0 | 178.5 | 100.0 |
| 1 6 1 | 2.8430 | 31.44 | 8 | 48.6 | 1.3 | 8.6 | 0.5 |
| 0 10 1 | 2.8372 | 31.51 | 4 | 72.1 | 1.5 | 18.2 | 1.0 |
| 0 4 2 | 2.8273 | 31.62 | 4 | 171.7 | 8.3 | 25.2 | 2.0 |
| 0 5 2 | 2.7337 | 32.73 | 4 | 88.7 | 2.1 | 19.8 | 1.1 |
| 0 12 0 | 2.6781 | 33.43 | 2 | 219.1 | 6.0 | 26.6 | 1.0 |
| 0 6 2 | 2.6310 | 34.05 | 4 | 75.5 | 1.4 | 20.5 | 1.1 |
| 0 11 1 | 2.6302 | 34.06 | 4 | 71.3 | 1.2 | 15.1 | 0.6 |
| 1 8 1 | 2.5749 | 34.81 | 8 | 100.1 | 4.6 | 18.6 | 1.8 |
| 0 7 2 | 2.5234 | 35.55 | 4 | 62.3 | 0.8 | 20.7 | 1.1 |
| 0 12 1 | 2.4483 | 36.68 | 4 | 87.6 | 1.6 | 32.4 | 2.5 |
| 0 8 2 | 2.4142 | 37.21 | 4 | 51.4 | 0.5 | 27.7 | 1.8 |
| 1 4 2 | 2.3152 | 38.87 | 8 | 186.7 | 12.5 | 15.5 | 1.0 |
| 1 5 2 | 2.2630 | 39.80 | 8 | 72.2 | 1.8 | 7.0 | 0.2 |
| 1 12 0 | 2.2311 | 40.39 | 4 | 73.7 | 0.9 | 64.2 | 8.1 |
| 1 6 2 | 2.2037 | 40.92 | 8 | 82.3 | 2.2 | 10.5 | 0.4 |
| 1 7 2 | 2.1393 | 42.21 | 8 | 89.1 | 2.4 | 13.2 | 0.6 |
| 1 12 1 | 2.0930 | 43.19 | 8 | 111.5 | 3.5 | 64.8 | 14.7 |
| 1 8 2 | 2.0715 | 43.66 | 8 | 385.6 | 41.3 | 169.1 | 98.6 |
| 2 0 0 | 2.0168 | 44.91 | 2 | 538.7 | 18.9 | 177.2 | 25.8 |
| 0 16 0 | 2.0086 | 45.10 | 2 | 433.2 | 12.1 | 172.2 | 24.2 |
| 0 12 2 | 2.0039 | 45.21 | 4 | 212.3 | 5.8 | 10.0 | 0.2 |
| 1 9 2 | 2.0020 | 45.26 | 8 | 99.0 | 2.5 | 21.0 | 1.4 |
| 2 4 0 | 1.9561 | 46.38 | 4 | 13.0 | 0.0 | 34.9 | 1.9 |
| 0 4 3 | 1.9533 | 46.45 | 4 | 160.4 | 3.1 | 109.8 | 18.7 |
| 1 10 2 | 1.9321 | 46.99 | 8 | 101.8 | 2.4 | 25.6 | 2.0 |
| 0 16 1 | 1.9060 | 47.68 | 4 | 154.4 | 2.7 | 37.9 | 2.1 |
| 1 11 2 | 1.8627 | 48.86 | 8 | 100.7 | 2.2 | 28.5 | 2.3 |
| 2 4 1 | 1.8610 | 48.90 | 8 | 41.4 | 0.4 | 43.9 | 5.5 |
| 2 5 1 | 1.8335 | 49.68 | 8 | 37.7 | 0.3 | 19.1 | 1.0 |
| 1 0 3 | 1.8017 | 50.62 | 4 | 102.9 | 1.1 | 86.4 | 10.0 |
| 2 6 1 | 1.8016 | 50.63 | 8 | 44.3 | 0.4 | 20.5 | 1.1 |
| 0 8 3 | 1.8002 | 50.67 | 4 | 97.6 | 0.9 | 75.9 | 7.7 |
| 1 1 3 | 1.7988 | 50.71 | 8 | 94.9 | 1.8 | 22.8 | 1.4 |
| 1 16 0 | 1.7980 | 50.73 | 4 | 88.2 | 0.8 | 33.5 | 1.5 |
| 1 12 2 | 1.7946 | 50.84 | 8 | 126.0 | 3.1 | 33.2 | 2.9 |
| 1 2 3 | 1.7904 | 50.96 | 8 | 90.5 | 1.6 | 20.9 | 1.2 |
| 1 3 3 | 1.7767 | 51.39 | 8 | 85.1 | 1.4 | 20.2 | 1.1 |
| 2 7 1 | 1.7659 | 51.73 | 8 | 49.1 | 0.5 | 21.0 | 1.1 |
| 1 4 3 | 1.7580 | 51.97 | 8 | 187.5 | 6.6 | 98.1 | 24.7 |
| 1 13 2 | 1.7285 | 52.93 | 8 | 92.0 | 1.5 | 32.1 | 2.6 |
| 2 8 1 | 1.7272 | 52.97 | 8 | 253.1 | 11.5 | 22.3 | 1.2 |
| 1 16 1 | 1.7233 | 53.10 | 8 | 209.2 | 7.8 | 13.1 | 0.4 |
| 2 0 2 | 1.6773 | 54.68 | 4 | 353.6 | 10.4 | 169.9 | 34.1 |
| 2 1 2 | 1.6750 | 54.76 | 8 | 95.1 | 1.5 | 17.6 | 0.7 |
| 0 16 2 | 1.6726 | 54.85 | 4 | 313.1 | 8.1 | 150.5 | 26.6 |
| 2 2 2 | 1.6682 | 55.00 | 8 | 93.2 | 1.4 | 18.8 | 0.8 |
| 1 14 2 | 1.6647 | 55.13 | 8 | 85.7 | 1.2 | 32.6 | 2.5 |
| 2 3 2 | 1.6571 | 55.40 | 8 | 87.8 | 1.2 | 19.0 | 0.8 |
| 2 4 2 | 1.6419 | 55.96 | 8 | 136.7 | 3.0 | 24.2 | 1.3 |
| 2 12 0 | 1.6111 | 57.13 | 4 | 177.0 | 2.4 | 21.8 | 0.5 |
| 0 12 3 | 1.6095 | 57.19 | 4 | 196.1 | 2.9 | 79.1 | 6.9 |
| 0 20 0 | 1.6069 | 57.29 | 2 | 74.4 | 0.2 | 73.0 | 2.9 |
| 1 15 2 | 1.6035 | 57.42 | 8 | 79.1 | 0.9 | 31.9 | 2.2 |
| 2 12 1 | 1.5567 | 59.32 | 8 | 72.6 | 0.7 | 30.1 | 1.9 |
| 0 20 1 | 1.5529 | 59.48 | 4 | 170.3 | 2.0 | 93.0 | 9.0 |
| 2 8 2 | 1.5478 | 59.69 | 8 | 41.9 | 0.2 | 24.7 | 1.3 |
| 1 16 2 | 1.5450 | 59.81 | 8 | 76.4 | 0.8 | 43.5 | 3.9 |
| 0 0 4 | 1.5103 | 61.33 | 2 | 123.2 | 0.5 | 115.3 | 6.6 |
| 1 12 3 | 1.4949 | 62.03 | 8 | 104.4 | 1.4 | 99.2 | 19.1 |
| 1 20 0 | 1.4928 | 62.13 | 4 | 267.9 | 4.5 | 35.9 | 1.2 |
| 1 17 2 | 1.4892 | 62.29 | 8 | 63.8 | 0.5 | 27.2 | 1.4 |
| 0 4 4 | 1.4843 | 62.53 | 4 | 281.8 | 4.9 | 39.7 | 1.5 |
| 1 20 1 | 1.4492 | 64.22 | 8 | 59.2 | 0.4 | 33.4 | 2.1 |
| 2 16 0 | 1.4232 | 65.54 | 4 | 352.4 | 6.9 | 165.1 | 24.5 |
| 2 12 2 | 1.4215 | 65.62 | 8 | 176.4 | 3.5 | 6.9 | 0.1 |
| 0 20 2 | 1.4186 | 65.77 | 4 | 91.8 | 0.5 | 34.0 | 1.0 |
| 0 8 4 | 1.4137 | 66.04 | 4 | 101.9 | 0.6 | 46.4 | 1.9 |
| 2 4 3 | 1.4031 | 66.60 | 8 | 132.2 | 1.9 | 101.1 | 18.0 |
| 1 4 4 | 1.3930 | 67.15 | 8 | 240.9 | 6.1 | 24.5 | 1.0 |
| 2 16 1 | 1.3853 | 67.57 | 8 | 127.3 | 1.7 | 38.6 | 2.6 |
| 1 6 4 | 1.3675 | 68.57 | 8 | 34.4 | 0.1 | 24.8 | 1.0 |
| 2 8 3 | 1.3430 | 70.00 | 8 | 83.4 | 0.7 | 69.7 | 8.0 |

### Limits

As a test, six supercells were drawn from the harmonic phonons' own distribution of displacements, with zero-point motion. This is the rms force that the harmonic constants miss in them, as a share of the whole, at the first of 100, 300 and 600 K where it passes 40%. A large share need not shift an element's mean frequency much.

| T (K) | All atoms of S3 | H | N | S | Sr |
| --- | --- | --- | --- | --- | --- |
| 100 | 54% | 55% | 55% | 13% | 24% |

Texture, absorption, anomalous scattering and diffuse scattering are left out. In S3 54% of the rms force at 100 K isn't harmonic, so its values at that temperature and above are rough. No separate long-range electric term is added to the phonons, so the splitting of longitudinal from transverse optical modes is missing at Γ and rough near it. Ordinary hydrogen gives neutrons a large incoherent background, and the deuteride's strengths would differ.

## Local structure and the atoms' vibrations of polymorph S3

The phonons here are calculated in the learned interatomic potential that was used for the structure search.

Total scattering and X-ray absorption fine structure see distances between atoms, blurred by vibration. Neighbours tend to move together, so the blur is less than their separate motions would give. For two atoms joined by the unit vector d, the mean square relative displacement is σ² = d·U₁·d + d·U₂·d − 2⟨(d·u₁)(d·u₂)⟩, where U is an atom's own mean square displacement and the last term is summed over all the phonons with their phases.

### Polymorph S3

The phonons are the learned potential's, from a supercell of 560 atoms and a mesh of 18×12×2 wave vectors. Distances are those of its static structure, with no thermal expansion.

#### Near contacts

Each row is a set of contacts that symmetry makes equal, in the first shell of its two elements. Two elements are listed if their shortest distance is within 1.25 times the larger of their nearest-neighbour distances. A shell ends at the widest gap in their distances that begins within 1.35 times the shortest. σ² is in Å². The last column is the share of the two atoms' separate motion at 300 K that their moving together removes.

| Pair | Length (Å) | In the primitive cell | σ² at 20 K | σ² at 100 K | σ² at 200 K | σ² at 300 K | σ² at 450 K | σ² at 600 K | Correlation |
| --- | --- | --- | --- | --- | --- | --- | --- | --- | --- |
| H–N | 1.034 | 2 | 0.0055 | 0.0055 | 0.0055 | 0.0055 | 0.0055 | 0.0055 | 78% |
| H–N | 1.034 | 2 | 0.0055 | 0.0055 | 0.0055 | 0.0055 | 0.0055 | 0.0055 | 79% |
| H–N | 1.034 | 2 | 0.0055 | 0.0055 | 0.0055 | 0.0055 | 0.0055 | 0.0055 | 79% |
| H–N | 1.034 | 2 | 0.0055 | 0.0055 | 0.0055 | 0.0055 | 0.0055 | 0.0055 | 78% |
| H–S | 3.144 | 4 | 0.0217 | 0.0237 | 0.0291 | 0.0361 | 0.0480 | 0.0607 | 4% |
| H–S | 3.144 | 4 | 0.0217 | 0.0238 | 0.0291 | 0.0361 | 0.0481 | 0.0608 | 4% |
| H–S | 3.144 | 4 | 0.0217 | 0.0238 | 0.0293 | 0.0363 | 0.0484 | 0.0612 | 4% |
| H–S | 3.144 | 4 | 0.0217 | 0.0238 | 0.0293 | 0.0363 | 0.0483 | 0.0611 | 4% |
| Sr–H | 2.654 | 4 | 0.0299 | 0.0304 | 0.0327 | 0.0371 | 0.0462 | 0.0569 | 27% |
| Sr–H | 2.654 | 4 | 0.0299 | 0.0304 | 0.0327 | 0.0371 | 0.0463 | 0.0569 | 27% |
| Sr–H | 2.654 | 4 | 0.0299 | 0.0304 | 0.0327 | 0.0371 | 0.0462 | 0.0569 | 27% |
| Sr–H | 2.654 | 4 | 0.0299 | 0.0304 | 0.0327 | 0.0371 | 0.0462 | 0.0569 | 27% |
| Sr–H | 2.708 | 2 | 0.0171 | 0.0183 | 0.0208 | 0.0243 | 0.0307 | 0.0378 | 23% |
| Sr–H | 2.708 | 2 | 0.0171 | 0.0183 | 0.0208 | 0.0243 | 0.0307 | 0.0378 | 23% |
| Sr–H | 2.708 | 2 | 0.0171 | 0.0183 | 0.0209 | 0.0243 | 0.0307 | 0.0378 | 23% |
| Sr–H | 2.709 | 2 | 0.0171 | 0.0183 | 0.0209 | 0.0243 | 0.0307 | 0.0378 | 23% |
| Sr–H | 2.998 | 4 | 0.0281 | 0.0297 | 0.0342 | 0.0406 | 0.0526 | 0.0658 | 15% |
| Sr–H | 2.998 | 4 | 0.0281 | 0.0298 | 0.0342 | 0.0407 | 0.0526 | 0.0658 | 15% |
| Sr–H | 2.998 | 4 | 0.0281 | 0.0298 | 0.0342 | 0.0407 | 0.0526 | 0.0659 | 15% |
| Sr–H | 2.998 | 4 | 0.0281 | 0.0298 | 0.0342 | 0.0407 | 0.0526 | 0.0658 | 15% |
| Sr–H | 3.455 | 2 | 0.0091 | 0.0093 | 0.0102 | 0.0116 | 0.0139 | 0.0164 | 50% |
| Sr–H | 3.455 | 2 | 0.0091 | 0.0093 | 0.0102 | 0.0115 | 0.0139 | 0.0164 | 50% |
| Sr–H | 3.455 | 2 | 0.0091 | 0.0093 | 0.0102 | 0.0115 | 0.0139 | 0.0164 | 50% |
| Sr–H | 3.455 | 2 | 0.0091 | 0.0093 | 0.0102 | 0.0115 | 0.0139 | 0.0164 | 50% |
| Sr–N | 2.454 | 2 | 0.0042 | 0.0044 | 0.0055 | 0.0071 | 0.0098 | 0.0126 | 65% |
| Sr–N | 2.454 | 2 | 0.0042 | 0.0044 | 0.0055 | 0.0071 | 0.0098 | 0.0126 | 65% |
| Sr–N | 2.454 | 2 | 0.0042 | 0.0044 | 0.0055 | 0.0071 | 0.0098 | 0.0126 | 65% |
| Sr–N | 2.454 | 2 | 0.0042 | 0.0044 | 0.0055 | 0.0071 | 0.0098 | 0.0126 | 65% |
| Sr–N | 2.722 | 4 | 0.0055 | 0.0061 | 0.0085 | 0.0114 | 0.0162 | 0.0212 | 35% |
| Sr–N | 2.722 | 4 | 0.0055 | 0.0061 | 0.0085 | 0.0114 | 0.0162 | 0.0212 | 34% |
| Sr–N | 2.722 | 4 | 0.0055 | 0.0061 | 0.0085 | 0.0114 | 0.0162 | 0.0212 | 34% |
| Sr–N | 2.722 | 4 | 0.0055 | 0.0061 | 0.0085 | 0.0114 | 0.0162 | 0.0212 | 35% |
| Sr–N | 2.754 | 4 | 0.0057 | 0.0066 | 0.0094 | 0.0129 | 0.0184 | 0.0241 | 29% |
| Sr–N | 2.754 | 4 | 0.0057 | 0.0066 | 0.0094 | 0.0129 | 0.0184 | 0.0241 | 29% |
| Sr–N | 2.754 | 4 | 0.0057 | 0.0066 | 0.0094 | 0.0129 | 0.0184 | 0.0241 | 30% |
| Sr–N | 2.754 | 4 | 0.0057 | 0.0066 | 0.0094 | 0.0129 | 0.0184 | 0.0241 | 30% |
| Sr–S | 2.971 | 2 | 0.0036 | 0.0042 | 0.0063 | 0.0087 | 0.0126 | 0.0166 | 50% |
| Sr–S | 2.971 | 2 | 0.0036 | 0.0042 | 0.0063 | 0.0087 | 0.0126 | 0.0166 | 50% |
| Sr–S | 2.971 | 2 | 0.0036 | 0.0042 | 0.0063 | 0.0087 | 0.0126 | 0.0166 | 50% |
| Sr–S | 2.971 | 2 | 0.0036 | 0.0042 | 0.0063 | 0.0087 | 0.0126 | 0.0166 | 50% |
| Sr–S | 2.979 | 4 | 0.0036 | 0.0042 | 0.0062 | 0.0087 | 0.0126 | 0.0165 | 47% |
| Sr–S | 2.979 | 4 | 0.0036 | 0.0042 | 0.0062 | 0.0087 | 0.0126 | 0.0165 | 47% |
| Sr–S | 2.980 | 4 | 0.0036 | 0.0042 | 0.0062 | 0.0087 | 0.0125 | 0.0165 | 47% |
| Sr–S | 2.980 | 4 | 0.0036 | 0.0042 | 0.0062 | 0.0087 | 0.0125 | 0.0165 | 47% |
| Sr–S | 2.982 | 4 | 0.0037 | 0.0044 | 0.0066 | 0.0093 | 0.0134 | 0.0177 | 45% |
| Sr–S | 2.982 | 4 | 0.0037 | 0.0044 | 0.0066 | 0.0093 | 0.0134 | 0.0177 | 45% |
| Sr–S | 2.982 | 4 | 0.0037 | 0.0044 | 0.0066 | 0.0093 | 0.0134 | 0.0177 | 45% |
| Sr–S | 2.982 | 4 | 0.0037 | 0.0044 | 0.0066 | 0.0093 | 0.0134 | 0.0177 | 45% |
| Sr–S | 2.999 | 2 | 0.0038 | 0.0046 | 0.0070 | 0.0099 | 0.0143 | 0.0189 | 43% |
| Sr–S | 2.999 | 2 | 0.0038 | 0.0046 | 0.0070 | 0.0098 | 0.0143 | 0.0189 | 43% |
| Sr–S | 3.000 | 2 | 0.0038 | 0.0046 | 0.0070 | 0.0099 | 0.0144 | 0.0189 | 43% |
| Sr–S | 3.000 | 2 | 0.0038 | 0.0046 | 0.0070 | 0.0099 | 0.0144 | 0.0189 | 43% |

Where a shell is narrow, a measurement sees its thermal σ² and the static variance of its lengths added together. By kind, and split at any gap of over 0.2 Å, these are:

| Pair | Contacts in the primitive cell | Mean length (Å) | Static variance (Å²) | Thermal σ² at 20 K (Å²) | At 300 K | Range of lengths (Å) | Range of σ² at 300 K |
| --- | --- | --- | --- | --- | --- | --- | --- |
| H–N | 8 | 1.034 | 0.0000 | 0.0055 | 0.0055 | 1.034 to 1.034 | 0.0055 to 0.0055 |
| H–S | 16 | 3.144 | 0.0000 | 0.0217 | 0.0362 | 3.144 to 3.144 | 0.0361 to 0.0363 |
| Sr–H from 2.65 Å | 24 | 2.672 | 0.0007 | 0.0256 | 0.0329 | 2.654 to 2.709 | 0.0243 to 0.0371 |
| Sr–H from 3.00 Å | 16 | 2.998 | 0.0000 | 0.0281 | 0.0407 | 2.998 to 2.998 | 0.0406 to 0.0407 |
| Sr–H from 3.46 Å | 8 | 3.455 | 0.0000 | 0.0091 | 0.0115 | 3.455 to 3.455 | 0.0115 to 0.0116 |
| Sr–N from 2.45 Å | 8 | 2.454 | 0.0000 | 0.0042 | 0.0071 | 2.454 to 2.454 | 0.0071 to 0.0071 |
| Sr–N from 2.72 Å | 32 | 2.738 | 0.0003 | 0.0056 | 0.0121 | 2.722 to 2.754 | 0.0114 to 0.0129 |
| Sr–S | 48 | 2.982 | 0.0001 | 0.0036 | 0.0091 | 2.971 to 3.000 | 0.0087 to 0.0099 |

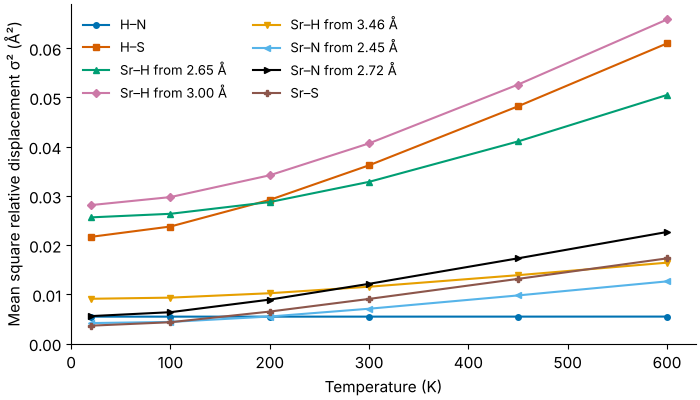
The mean σ² of each kind of near contact in S3. A stiff bond has a small value that rises slowly.

#### Pair distribution

Every pair within 13.5 Å adds a Gaussian of variance σ² at its distance. With ρᵢⱼ(r) the pairs of two elements per Å and per atom, each counted from both of its atoms, ρ the atoms per Å³ and w an element's weight, G(r) = Σ wᵢ·wⱼ·ρᵢⱼ(r)/(⟨w⟩²·r) − 4πr·ρ. Here ρ = 1/19.081. For X-rays w is taken as the atomic number, and for neutrons it is the natural element's scattering length in pymatgen's table. That length is negative for H, whose pairs with the other elements give negative peaks. At 300 K, in 1/Å²:

| r (Å) | X-rays | neutrons |
| --- | --- | --- |
| 1.20 | −0.79 | −1.04 |
| 1.30 | −0.86 | −0.86 |
| 1.40 | −0.92 | −0.92 |
| 1.50 | −0.99 | −0.99 |
| 1.60 | −1.05 | −1.05 |
| 1.70 | −1.12 | −1.12 |
| 1.80 | −1.19 | −1.19 |
| 1.90 | −1.25 | −1.25 |
| 2.00 | −1.32 | −1.32 |
| 2.10 | −1.38 | −1.40 |
| 2.20 | −1.44 | −1.48 |
| 2.30 | −1.40 | −1.21 |
| 2.40 | −1.10 | 0.11 |
| 2.50 | −0.99 | 0.34 |
| 2.60 | −0.82 | 0.85 |
| 2.70 | −0.25 | 3.30 |
| 2.80 | 0.30 | 2.88 |
| 2.90 | 2.28 | 1.35 |
| 3.00 | 3.17 | 0.53 |
| 3.10 | 0.32 | −1.45 |
| 3.20 | −1.68 | −2.54 |
| 3.30 | −2.06 | −2.58 |
| 3.40 | −2.05 | −2.43 |
| 3.50 | −1.83 | −2.03 |
| 3.60 | −0.81 | −1.23 |
| 3.70 | 1.53 | 0.15 |
| 3.80 | 4.30 | 2.31 |
| 3.90 | 5.06 | 4.22 |
| 4.00 | 3.80 | 5.11 |
| 4.10 | 2.51 | 4.67 |
| 4.20 | 1.52 | 2.67 |
| 4.30 | 0.37 | 0.15 |
| 4.40 | −0.63 | −1.40 |
| 4.50 | −1.02 | −1.58 |
| 4.60 | −0.60 | −0.70 |
| 4.70 | −0.63 | −0.32 |
| 4.80 | −1.13 | −0.67 |
| 4.90 | −0.70 | −0.18 |
| 5.00 | −0.16 | 0.07 |
| 5.10 | −1.01 | −1.45 |
| 5.20 | −2.19 | −2.76 |
| 5.30 | −2.15 | −2.43 |
| 5.40 | −1.37 | −1.82 |
| 5.50 | −1.45 | −2.17 |
| 5.60 | −2.24 | −2.85 |
| 5.70 | −2.35 | −2.86 |
| 5.80 | −1.13 | −1.89 |
| 5.90 | 0.68 | −0.35 |
| 6.00 | 0.96 | 0.04 |
| 6.10 | −0.03 | −0.60 |
| 6.20 | −0.41 | 0.29 |
| 6.30 | 0.53 | 3.40 |
| 6.40 | 1.96 | 5.80 |
| 6.50 | 2.10 | 5.01 |
| 6.60 | 1.10 | 2.25 |
| 6.70 | 0.78 | 0.27 |
| 6.80 | 2.07 | 0.96 |
| 6.90 | 3.23 | 3.00 |
| 7.00 | 3.34 | 4.28 |
| 7.10 | 3.13 | 4.24 |
| 7.20 | 1.90 | 2.31 |
| 7.30 | −0.15 | −0.82 |
| 7.40 | −1.68 | −3.21 |
| 7.50 | −2.34 | −4.25 |
| 7.60 | −2.76 | −4.64 |
| 7.70 | −3.20 | −4.86 |
| 7.80 | −2.93 | −4.37 |
| 7.90 | −1.38 | −2.66 |
| 8.00 | −0.34 | −1.30 |

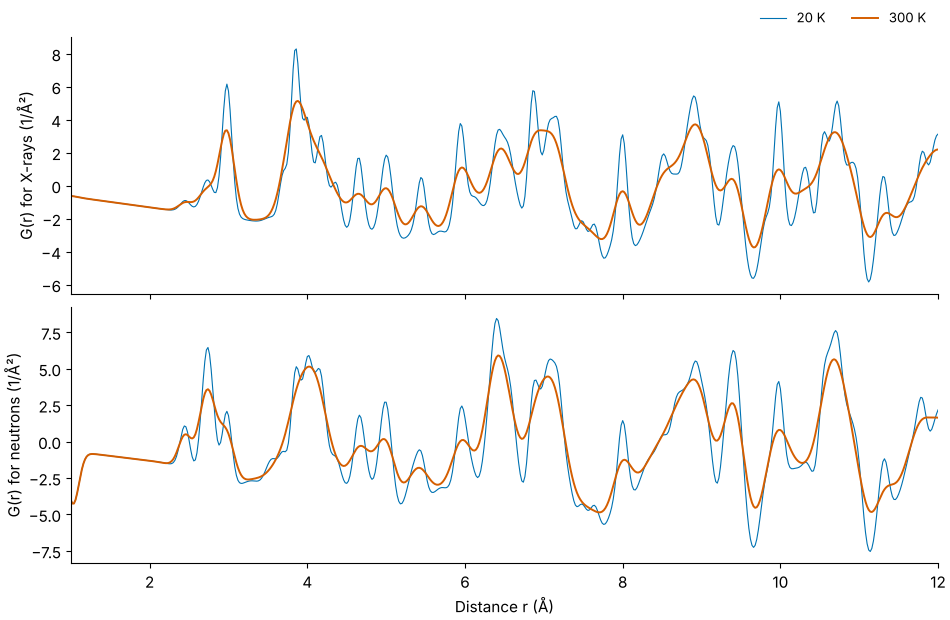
The reduced pair distribution function of S3 at 20 and 300 K, weighted for X-rays and for neutrons. The peaks' widths come from harmonic vibration alone, with no instrument's blur.

#### Kinetic energies and isotopes

An atom's kinetic energy K is half of its share of every mode's energy, and its mean force constant is its mass times its mean square angular frequency. K exceeds the classical 3kT/2 by an amount that, when hot, goes as the force constant over the mass, so among one element's sites the stiffest draws the heavy isotopes most. Modes too soft to count elsewhere are given their classical energy here. For a nominal isotope one unit heavier than the element's mean mass m, whether or not it has one, ln β = (K/kT − 3/2)/(m + 1), to first order in the mass. For the first site below at 300 K that is (137.215/25.852 − 1.5)/(1.01 + 1) = 1896.26×10⁻³. Between two phases at equilibrium the difference of their 1000 ln β is the vibrational part of the fractionation, per thousand. In the heaviest elements the nucleus's size matters more.

| Element | Atoms | Nearest neighbour (Å) | K at 20 K (meV) | K at 300 K | K at 600 K | Force constant (N/m) | 1000 ln β at 300 K | At 600 K |
| --- | --- | --- | --- | --- | --- | --- | --- | --- |
| H | 2 | 1.034 | 131.987 | 137.215 | 156.936 | 213 | 1896.26 | 764.58 |
| H | 2 | 1.034 | 131.974 | 137.204 | 156.929 | 213 | 1896.06 | 764.51 |
| H | 2 | 1.034 | 131.987 | 137.213 | 156.932 | 213 | 1896.23 | 764.54 |
| H | 2 | 1.034 | 131.988 | 137.214 | 156.934 | 213 | 1896.26 | 764.56 |
| N | 2 | 1.034 | 34.380 | 51.531 | 86.116 | 274 | 32.87 | 11.03 |
| N | 2 | 1.034 | 34.377 | 51.529 | 86.115 | 274 | 32.87 | 11.03 |
| N | 2 | 1.034 | 34.383 | 51.532 | 86.117 | 274 | 32.88 | 11.03 |
| N | 2 | 1.034 | 34.387 | 51.534 | 86.118 | 274 | 32.88 | 11.03 |
| S | 2 | 2.971 | 19.588 | 42.207 | 79.299 | 89 | 4.01 | 1.02 |
| S | 2 | 2.971 | 19.586 | 42.207 | 79.298 | 89 | 4.01 | 1.02 |
| S | 2 | 2.971 | 19.585 | 42.207 | 79.299 | 89 | 4.01 | 1.02 |
| S | 2 | 2.971 | 19.583 | 42.206 | 79.298 | 89 | 4.01 | 1.02 |
| Sr | 2 | 2.654 | 11.811 | 40.156 | 78.254 | 97 | 0.60 | 0.15 |
| Sr | 2 | 2.654 | 11.806 | 40.155 | 78.254 | 97 | 0.60 | 0.15 |
| Sr | 2 | 2.654 | 11.807 | 40.155 | 78.254 | 97 | 0.60 | 0.15 |
| Sr | 2 | 2.454 | 12.239 | 40.317 | 78.338 | 109 | 0.67 | 0.17 |
| Sr | 2 | 2.454 | 12.239 | 40.317 | 78.338 | 109 | 0.67 | 0.17 |
| Sr | 2 | 2.454 | 12.239 | 40.317 | 78.338 | 109 | 0.67 | 0.17 |
| Sr | 2 | 2.654 | 11.811 | 40.156 | 78.254 | 97 | 0.60 | 0.15 |
| Sr | 2 | 2.454 | 12.241 | 40.317 | 78.338 | 109 | 0.67 | 0.17 |

### Limits

As a test, six supercells were drawn from the harmonic phonons' own distribution of displacements, with zero-point motion. This is the rms force that the harmonic constants miss in them, as a share of the whole, at the first of 100, 300 and 600 K where it passes 40%. A large share need not shift an element's mean frequency much.

| T (K) | All atoms of S3 | H | N | S | Sr |
| --- | --- | --- | --- | --- | --- |
| 100 | 54% | 55% | 55% | 13% | 24% |

The motion is harmonic, so the peaks are symmetric. These values have no error bar of their own. In S3 54% of the rms force at 100 K isn't harmonic, so its values at that temperature and above are rough. No separate long-range electric term is added to the phonons, so the splitting of longitudinal from transverse optical modes is missing at Γ and rough near it. A shell ends at the widest gap in its distances that begins within 1.35 times the shortest. For loose contacts a small change of structure can move that end far, so their counts and means can't be compared between polymorphs. The H–S contacts stop at 3.144 Å, and the next is at 3.788 Å. Hydrogen's ln β is rough, since it is first order in a mass that doubles.

## Optical properties of Sr2HSN in polymorph S3

It is one ordered structure, in space group Pmn21.

#### Set-up

The cell has 40 atoms, and these vectors in Å, which fix the axes x, y and z and all fractional coordinates: a₁ = (-4.0149, 0.0000, 0.0000); a₂ = (0.0000, 0.0000, -6.0149); a₃ = (0.0000, -31.9279, 0.0000). The ground state is that of r²SCAN+rVV10 in VASP, at 600 eV on a 6×4×1 mesh, with 256 valence electrons.

```
       N       E                     dE             d eps       ncg     rms          rms(c)
DAV:   1    -0.534837393941E+03   -0.53484E+03   -0.78245E+00  4185   0.114E+01    0.381E+01
DAV:   2    -0.534850828658E+03   -0.13435E-01   -0.29811E-01  5835   0.192E+00    0.230E+01
DAV:   3    -0.534851621070E+03   -0.79241E-03   -0.16202E-01  4815   0.114E+00    0.424E+00
DAV:   4    -0.534845743697E+03    0.58774E-02   -0.47058E-02  5145   0.750E-01    0.337E+00
DAV:   5    -0.534845875536E+03   -0.13184E-03   -0.23688E-03  5205   0.190E-01    0.260E-01
DAV:   6    -0.534845876117E+03   -0.58063E-06   -0.70480E-04  5115   0.725E-02    0.163E-01
DAV:   7    -0.534845873665E+03    0.24516E-05   -0.45822E-05  4395   0.286E-02
   1 F= -.53484587E+03 E0= -.53484587E+03  d E =-.103471E-12
```

Its density was then held while many empty bands were found on other meshes. ε₂ is the sum of the squared dipoles of all the vertical transitions at each energy, integrated by tetrahedra, and ε₁ follows from it by the Kramers–Kronig relation. This treats electrons and holes as independent, so it has no excitons, no local fields and no transitions that need a phonon. These are the optical run's main settings.

```
ENCUT = 600
NBANDS = 348
ISMEAR = -5
SIGMA = 0.03
METAGGA = R2SCAN
LUSE_VDW = True
BPARAM = 11.95
CPARAM = 0.0093
ICHARG = 11
LOPTICS = True
OMEGAMAX = 120
NEDOS = 12001
CSHIFT = 1e-06
```

#### Convergence

On the 5×3×2 mesh VASP's real part begins with the static tensor:

```
  frequency dependent      REAL DIELECTRIC FUNCTION (independent particle, no local field effects) density-density
     E(ev)        X           Y           Z          XY          YZ          ZX
    0.000000    4.482662    4.488495    4.503067    0.000000    0.000000    0.000000
```

On the 7×5×2 mesh VASP's real part begins with the static tensor:

```
  frequency dependent      REAL DIELECTRIC FUNCTION (independent particle, no local field effects) density-density
     E(ev)        X           Y           Z          XY          YZ          ZX
    0.000000    4.441353    4.481696    4.468478    0.000000    0.000000    0.000000
```

| Mesh | Distinct points | Bands | Complete to (eV) | Least direct gap (eV) | ε₁(0) along x | Along y | Along z | Mean |
| --- | --- | --- | --- | --- | --- | --- | --- | --- |
| 5×3×2 | 12 | 360 | 21.27 | 2.885 | 4.483 | 4.489 | 4.503 | 4.491 |
| 7×5×2 | 24 | 360 | 21.15 | 2.885 | 4.441 | 4.482 | 4.468 | 4.464 |

A run is complete up to its top band's lowest level, measured from the valence top. VASP rounds the number of bands up to suit its processors, so two meshes can have unlike numbers. The finer mesh is the one used from here on. As a check, the static limit was also summed directly from the dipoles at the mesh's points, as ε = 1 + (8π e²/V) Σ w r²/ΔE, where r² is the squared dipole as a mean over x, y and z, with e² = 14.400 eV Å, V = 771.04 Å³ and w each point's weight with its spins. That gives 4.474, against 4.464 from VASP. Up to 19 eV, where both runs are complete, this sum is 4.174 on the coarser mesh and 4.142 on the finer. The table shows how this sum and the oscillator strengths build up with the transitions' energy.

| Up to (eV) | ε₁(0) so far | Electrons' worth of strength |
| --- | --- | --- |
| 3 | 1.003 | 0.01 |
| 4 | 1.215 | 1.61 |
| 5 | 1.720 | 7.39 |
| 6 | 2.235 | 16.07 |
| 7 | 2.690 | 26.83 |
| 8 | 3.101 | 39.74 |
| 9 | 3.449 | 53.75 |
| 10 | 3.692 | 65.92 |
| 12 | 3.896 | 79.38 |
| 14 | 4.007 | 89.77 |
| 16 | 4.082 | 99.01 |
| 18 | 4.127 | 106.24 |
| 20 | 4.170 | 115.09 |
| 22 | 4.248 | 134.37 |
| 24 | 4.342 | 162.44 |
| 26 | 4.411 | 186.25 |
| 28 | 4.443 | 198.96 |
| 30 | 4.457 | 205.83 |
| all | 4.474 | 216.36 |

A complete set of bands would give about the cell's 256 electrons, so 40 are missing, all in transitions above 21.15 eV. One electron's strength at the energy ΔE adds (4π e² ħ²/mV)/ΔE² = 1.79 eV²/ΔE² to the static permittivity. So the permittivity here is too low, by at most 40 × 1.79/21.15² = 0.16, and by less as far as those transitions lie higher.

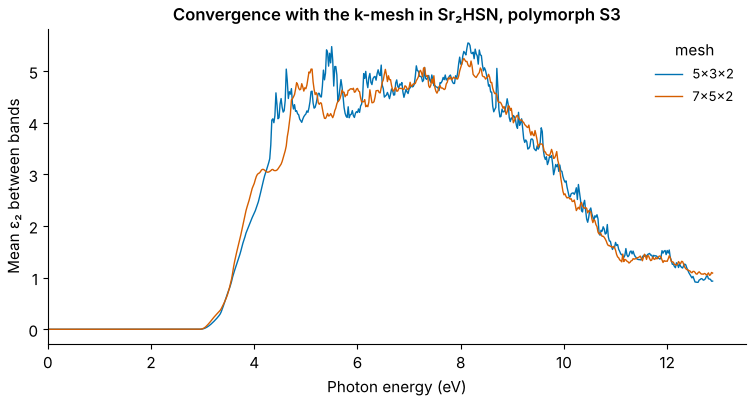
The mean ε₂ of transitions between bands on each k-mesh, as calculated, with no shift and no further smoothing.

#### The gap

The band edges were sought on the finer mesh and in a further run at the held density, at Γ and at the band edges' own points. These are VASP's levels in eV round the gap, where the edges and the least direct gap lie.

```
 k-point     1 :       0.0000    0.0000    0.0000
  band No.  band energies     occupation
    127       3.1369      2.00000
    128       3.1535      2.00000
    129       6.0390      0.00000
    130       6.4361      0.00000
```

So r²SCAN+rVV10 has the valence top at Γ and the conduction bottom at Γ, and its gap is 6.0390 − 3.1535 = 2.885 eV. The least direct gap is 2.885 eV, at Γ.

A semilocal functional tends to make gaps too narrow, so the levels were calculated again in the hybrid HSE06. A gap needs fewer k-points than a spectrum does. It was run at 500 eV on a 4×3×1 mesh, with the band edges' own points added at no weight where the mesh lacks them. r²SCAN was run first with the same settings and no rVV10, to give the starting orbitals and a gap to compare with.

```
 k-point     1 :       0.0000    0.0000    0.0000
  band No.  band energies     occupation
    127       3.1586      2.00000
    128       3.1738      2.00000
    129       6.0996      0.00000
    130       6.4942      0.00000
```

Its gap is 6.0996 − 3.1738 = 2.926 eV, and its least direct gap among these few points 2.926 eV. The hybrid then took these settings and cycles.

```
ENCUT = 500
NBANDS = 160
GGA = PE
LHFCALC = True
HFSCREEN = 0.20787
PRECFOCK = Fast
```

```
       N       E                     dE             d eps       ncg     rms          rms(c)
DAV:   1    -0.318899864553E+03   -0.31890E+03   -0.35627E+00  1920   0.738E+00    0.185E+01
DAV:   2    -0.318935645625E+03   -0.35781E-01   -0.21522E-01  3030   0.174E+00    0.272E+01
DAV:   3    -0.318937324855E+03   -0.16792E-02   -0.94339E-03  2500   0.275E-01    0.216E+01
DAV:   4    -0.318937371663E+03   -0.46808E-04   -0.67429E-04  1510   0.110E-01    0.164E+01
DAV:   5    -0.318937306074E+03    0.65590E-04   -0.35118E-04  1390   0.100E-01    0.124E+01
DAV:   6    -0.318937307328E+03   -0.12546E-05   -0.29491E-04  1290   0.859E-02    0.935E+00
DAV:   7    -0.318937344857E+03   -0.37529E-04   -0.23598E-04  1240   0.806E-02
   1 F= -.31893734E+03 E0= -.31893734E+03  d E =-.131689E-17
```

These are its levels at every point that was run.

```
 k-point     1 :       0.0000    0.0000    0.0000
  band No.  band energies     occupation
    127       2.6480      2.00000
    128       2.6768      2.00000
    129       6.2411      0.00000
    130       6.5803      0.00000
 k-point     2 :       0.2500    0.0000    0.0000
  band No.  band energies     occupation
    127       2.3489      2.00000
    128       2.3490      2.00000
    129       6.7939      0.00000
    130       6.8201      0.00000
 k-point     3 :       0.5000    0.0000    0.0000
  band No.  band energies     occupation
    127       2.2762      2.00000
    128       2.2762      2.00000
    129       6.3860      0.00000
    130       6.3860      0.00000
 k-point     4 :       0.0000    0.3333    0.0000
  band No.  band energies     occupation
    127       2.5531      2.00000
    128       2.5847      2.00000
    129       6.5936      0.00000
    130       6.9789      0.00000
 k-point     5 :       0.2500    0.3333    0.0000
  band No.  band energies     occupation
    127       2.2902      2.00000
    128       2.3002      2.00000
    129       7.6500      0.00000
    130       7.6676      0.00000
 k-point     6 :       0.5000    0.3333    0.0000
  band No.  band energies     occupation
    127       2.2407      2.00000
    128       2.2407      2.00000
    129       7.3007      0.00000
    130       7.3007      0.00000
```

The valence top lies at Γ and the conduction bottom at Γ, so the gap is 6.2411 − 2.6768 = 3.564 eV. Among these points the least direct gap is 3.564 eV, at Γ. At the same settings the hybrid thus changes the gap by +0.638 eV. Those settings, with no rVV10, a lower cutoff and fewer points, take the gap from r²SCAN+rVV10's 2.885 to 2.926 eV, which no error bar here covers. Against the gap of the spectrum's own bands, HSE06's lies 3.5643 − 2.8855 = 0.6788 eV higher. Moving all their empty levels up by that puts their least direct gap at 2.885 + 0.679 = 3.56 eV.

For an error bar both were run again on a 3×2×1 mesh. First r²SCAN, then HSE06:

```
 k-point     1 :       0.0000    0.0000    0.0000
  band No.  band energies     occupation
    127       3.1645      2.00000
    128       3.1807      2.00000
    129       6.1007      0.00000
    130       6.4956      0.00000
```

```
 k-point     1 :       0.0000    0.0000    0.0000
  band No.  band energies     occupation
    127       2.6537      2.00000
    128       2.6771      2.00000
    129       6.2464      0.00000
    130       6.5875      0.00000
```

Here the gaps are 6.1007 − 3.1807 = 2.920 eV and 6.2464 − 2.6771 = 3.569 eV, so the hybrid's change is +0.649 eV. HSE06's gaps on the two meshes differ by |3.5643 − 3.5693| = 0.0050 eV.

Heavy atoms' orbitals make up part of the band edges, so r²SCAN was also run with spinors and spin–orbit coupling, self-consistently on a 3×2×1 mesh with the band edges' own points added. Without the coupling it gave edges that are already printed above. These are the edges with it, where each level holds one electron.

```
 k-point     1 :       0.0000    0.0000    0.0000
  band No.  band energies     occupation
    253       3.1532      1.00000
    254       3.1532      1.00000
    255       3.1950      1.00000
    256       3.1950      1.00000
    257       6.1002      0.00000
    258       6.1002      0.00000
    259       6.4952      0.00000
    260       6.4952      0.00000
```

The gap goes from 6.1007 − 3.1807 = 2.920 eV to 6.1002 − 3.1950 = 2.905 eV, a change of -0.015 eV. Added to HSE06's gap, that gives 3.55 eV. The spectrum below leaves the coupling out.

#### Which transitions are allowed

A transition's oscillator strength along an axis is f = ΔE |r|² / (ħ²/2m), with r the dipole between its two states, read from VASP's file WAVEDER. It is added up over degenerate levels, for one spin. ħ²/2m is 3.810 eV Å². Here and below, physical constants are CODATA's. V1 is the highest filled band and C1 the lowest empty one. Here a transition counts as allowed if f reaches 0.05 along some axis, as forbidden if it stays under 0.001, and as weak in between. These are the lowest at the points of the further run, among those from at most the 11 highest filled bands to at most the 7 lowest empty ones, with r²SCAN+rVV10's own energies.

At Γ:

| ΔE (eV) | From | To | r² along x, y, z (Å²) | f along x | f along y | f along z | Kind |
| --- | --- | --- | --- | --- | --- | --- | --- |
| 2.885 | V1 (N p 63% and S p 24%) | C1 (Sr d 97%) | 0.0000, 0.0000, 0.0000 | 0.0000 | 0.0000 | 0.0000 | forbidden |
| 2.902 | V2 (N p 69% and S p 19%) | C1 (Sr d 97%) | 0.0000, 0.0000, 0.0047 | 0.0000 | 0.0000 | 0.0036 | weak |
| 2.941 | V3 (N p 72% and S p 15%) | C1 (Sr d 97%) | 0.0000, 1.8813, 0.0000 | 0.0000 | 1.4521 | 0.0000 | allowed |
| 2.977 | V4+5 (N p 69% and S p 16%) | C1 (Sr d 97%) | 0.0001, 0.0000, 0.0000 | 0.0001 | 0.0000 | 0.0000 | forbidden |
| 3.003 | V6 (N p 77%) | C1 (Sr d 97%) | 1.2834, 0.0000, 0.0000 | 1.0114 | 0.0000 | 0.0000 | allowed |
| 3.088 | V7 (N p 77% and Sr d 12%) | C1 (Sr d 97%) | 0.0000, 0.0000, 0.0000 | 0.0000 | 0.0000 | 0.0000 | forbidden |
| 3.131 | V8+9 (N p 74%) | C1 (Sr d 97%) | 0.0000, 0.0000, 0.0000 | 0.0000 | 0.0000 | 0.0000 | forbidden |
| 3.166 | V10 (N p 69% and S p 14%) | C1 (Sr d 97%) | 0.0000, 0.0000, 0.0099 | 0.0000 | 0.0000 | 0.0082 | weak |
| 3.171 | V11 (N p 70% and S p 14%) | C1 (Sr d 97%) | 0.0000, 0.0098, 0.0000 | 0.0000 | 0.0082 | 0.0000 | weak |
| 3.283 | V1 (N p 63% and S p 24%) | C2+3 (Sr d 89%) | 0.0006, 0.0000, 0.0000 | 0.0005 | 0.0000 | 0.0000 | forbidden |
| 3.300 | V2 (N p 69% and S p 19%) | C2+3 (Sr d 89%) | 0.0000, 0.0002, 0.0072 | 0.0000 | 0.0002 | 0.0062 | weak |
| 3.309 | V1 (N p 63% and S p 24%) | C4 (Sr s 50%, N s 19% and S s 14%) | 2.1258, 0.0000, 0.0000 | 1.8462 | 0.0000 | 0.0000 | allowed |

The lowest transition, at Γ, goes from N p 63% and S p 24% to Sr d 97%. It is forbidden. The lowest allowed one at the points listed lies 0.056 eV higher, at Γ.

#### The spectrum

These are rows of VASP's imaginary part, every 0.1 eV and then every 0.5, on the 7×5×2 mesh, from just under the gap, before any shift.

```
  frequency dependent IMAGINARY DIELECTRIC FUNCTION (independent particle, no local field effects) density-density
     E(ev)      X         Y         Z        XY        YZ        ZX
    2.600000    0.000000    0.000000    0.000000    0.000000    0.000000    0.000000
    2.700000    0.000000    0.000000    0.000000    0.000000    0.000000    0.000000
    2.800000    0.000000    0.000000    0.000000    0.000000    0.000000    0.000000
    2.900000    0.000023    0.000041    0.000000    0.000000    0.000000    0.000000
    3.000000    0.004488    0.028233    0.000303    0.000000    0.000000    0.000000
    3.100000    0.077525    0.189240    0.001606    0.000000    0.000000    0.000000
    3.200000    0.238811    0.390552    0.004280    0.000000    0.000000    0.000000
    3.300000    0.373351    0.586848    0.008146    0.000000    0.000000    0.000000
    3.400000    0.556782    0.796708    0.074656    0.000000    0.000000    0.000000
    3.500000    0.866444    1.088185    0.242394    0.000000    0.000000    0.000000
    3.600000    1.258584    1.661859    0.723508    0.000000    0.000000    0.000000
    3.700000    1.541626    2.110873    1.322948    0.000000    0.000000    0.000000
    3.800000    1.958634    2.323634    2.053794    0.000000    0.000000    0.000000
    3.900000    2.348773    2.542088    2.607717    0.000000    0.000000    0.000000
    4.000000    2.715154    3.036414    2.721681    0.000000    0.000000    0.000000
    4.100000    2.869225    3.544593    2.674112    0.000000    0.000000    0.000000
    4.200000    3.059542    3.815341    2.379768    0.000000    0.000000    0.000000
    4.300000    3.233924    3.763061    2.175976    0.000000    0.000000    0.000000
    4.400000    3.488907    3.682948    2.054788    0.000000    0.000000    0.000000
    4.500000    3.726784    3.648552    2.123060    0.000000    0.000000    0.000000
    4.600000    3.999166    3.700237    2.678156    0.000000    0.000000    0.000000
    4.700000    4.584992    3.920074    3.903268    0.000000    0.000000    0.000000
    4.800000    5.028598    4.347978    4.495143    0.000000    0.000000    0.000000
    4.900000    4.849270    4.534750    4.581206    0.000000    0.000000    0.000000
    5.000000    4.616903    4.569116    4.816061    0.000000    0.000000    0.000000
    5.100000    4.905232    4.576646    5.573485    0.000000    0.000000    0.000000
    5.200000    4.392396    4.113433    5.211038    0.000000    0.000000    0.000000
    5.300000    4.130682    3.972609    5.019319    0.000000    0.000000    0.000000
    5.400000    4.033394    3.519710    4.792311    0.000000    0.000000    0.000000
    5.500000    3.960209    3.565854    4.884497    0.000000    0.000000    0.000000
    5.600000    4.229243    3.828307    5.041699    0.000000    0.000000    0.000000
    5.700000    4.815783    4.200174    5.119916    0.000000    0.000000    0.000000
    5.800000    4.465919    3.888096    5.185611    0.000000    0.000000    0.000000
    5.900000    4.803960    4.047733    5.281667    0.000000    0.000000    0.000000
    6.000000    4.754257    4.050374    5.288051    0.000000    0.000000    0.000000
    6.100000    4.284296    4.077931    4.904576    0.000000    0.000000    0.000000
    6.200000    4.122472    3.933850    4.849498    0.000000    0.000000    0.000000
    6.300000    4.233201    4.009989    4.940878    0.000000    0.000000    0.000000
    6.400000    4.767958    4.012374    5.076390    0.000000    0.000000    0.000000
    6.500000    4.872116    4.306299    5.216701    0.000000    0.000000    0.000000
    6.600000    4.996323    4.471061    5.340715    0.000000    0.000000    0.000000
    6.700000    4.503235    4.421367    4.941620    0.000000    0.000000    0.000000
    6.800000    4.670178    4.489086    4.880884    0.000000    0.000000    0.000000
    6.900000    4.495220    4.585290    4.870726    0.000000    0.000000    0.000000
    7.000000    4.434730    4.590892    5.071410    0.000000    0.000000    0.000000
    7.100000    4.506930    4.636508    5.142868    0.000000    0.000000    0.000000
    7.200000    4.638849    5.559743    5.082706    0.000000    0.000000    0.000000
    7.300000    4.438243    4.963496    5.104425    0.000000    0.000000    0.000000
    7.400000    4.326475    4.779501    4.919811    0.000000    0.000000    0.000000
    7.500000    4.261600    4.626127    5.016772    0.000000    0.000000    0.000000
    7.600000    4.381677    4.842719    4.987136    0.000000    0.000000    0.000000
    7.700000    4.207574    4.952147    4.847919    0.000000    0.000000    0.000000
    7.800000    4.362151    5.306073    5.006656    0.000000    0.000000    0.000000
    7.900000    4.341062    5.174713    5.099318    0.000000    0.000000    0.000000
    8.000000    4.487026    5.152592    5.533545    0.000000    0.000000    0.000000
    8.100000    4.616402    5.368287    5.638988    0.000000    0.000000    0.000000
    8.200000    4.647762    5.585094    5.526534    0.000000    0.000000    0.000000
    8.300000    4.358876    5.175308    5.107451    0.000000    0.000000    0.000000
    8.400000    4.465361    5.558871    4.986530    0.000000    0.000000    0.000000
    8.500000    4.415307    5.538929    4.656419    0.000000    0.000000    0.000000
    8.600000    4.616443    5.196782    4.482815    0.000000    0.000000    0.000000
    8.700000    4.563160    4.908262    4.231045    0.000000    0.000000    0.000000
    8.800000    4.318223    4.820170    3.911338    0.000000    0.000000    0.000000
    8.900000    4.182822    4.605956    3.853615    0.000000    0.000000    0.000000
    9.000000    4.241618    4.332127    3.880961    0.000000    0.000000    0.000000
    9.100000    4.426693    4.381837    3.851395    0.000000    0.000000    0.000000
    9.200000    4.321752    4.005443    3.802118    0.000000    0.000000    0.000000
    9.300000    4.173381    3.846189    3.597658    0.000000    0.000000    0.000000
    9.400000    3.952035    3.998382    3.396748    0.000000    0.000000    0.000000
    9.500000    3.641304    3.690893    3.229248    0.000000    0.000000    0.000000
    9.600000    3.867524    3.492421    3.184617    0.000000    0.000000    0.000000
    9.700000    3.715277    3.487386    2.883471    0.000000    0.000000    0.000000
    9.800000    3.415287    3.629204    2.694526    0.000000    0.000000    0.000000
    9.900000    3.252351    3.700519    2.588819    0.000000    0.000000    0.000000
   10.000000    2.844359    2.849445    2.181467    0.000000    0.000000    0.000000
   10.100000    2.887640    2.732250    2.045624    0.000000    0.000000    0.000000
   10.200000    2.827032    2.539043    2.068700    0.000000    0.000000    0.000000
   10.300000    2.704600    2.352114    1.813747    0.000000    0.000000    0.000000
   10.400000    2.800332    2.415760    1.755758    0.000000    0.000000    0.000000
   10.500000    2.848547    2.248228    1.761772    0.000000    0.000000    0.000000
   10.600000    2.384091    2.225075    1.680290    0.000000    0.000000    0.000000
   10.700000    2.105768    1.664921    1.671032    0.000000    0.000000    0.000000
   10.800000    1.876459    1.729585    1.618963    0.000000    0.000000    0.000000
   10.900000    1.619201    1.582563    1.543957    0.000000    0.000000    0.000000
   11.000000    1.623633    1.375538    1.566490    0.000000    0.000000    0.000000
   11.100000    1.295336    1.188074    1.521975    0.000000    0.000000    0.000000
   11.200000    1.345481    1.193227    1.478602    0.000000    0.000000    0.000000
   11.300000    1.349599    1.177834    1.495434    0.000000    0.000000    0.000000
   11.400000    1.380536    1.134618    1.480229    0.000000    0.000000    0.000000
   11.500000    1.408931    1.185419    1.491174    0.000000    0.000000    0.000000
   11.600000    1.266751    1.202807    1.533188    0.000000    0.000000    0.000000
   11.700000    1.292708    1.162483    1.552808    0.000000    0.000000    0.000000
   11.800000    1.280849    1.083255    1.677994    0.000000    0.000000    0.000000
   11.900000    1.331076    1.090979    1.612939    0.000000    0.000000    0.000000
   12.000000    1.210437    1.169913    1.535194    0.000000    0.000000    0.000000
   12.100000    1.206359    1.155682    1.507561    0.000000    0.000000    0.000000
   12.200000    1.167516    1.160553    1.422602    0.000000    0.000000    0.000000
   12.300000    1.233338    1.168506    1.542202    0.000000    0.000000    0.000000
   12.400000    1.131463    0.901554    1.441634    0.000000    0.000000    0.000000
   12.500000    1.217775    0.961092    1.241292    0.000000    0.000000    0.000000
   12.600000    1.181126    0.945184    1.188640    0.000000    0.000000    0.000000
   12.700000    1.062535    0.912308    1.225004    0.000000    0.000000    0.000000
   12.800000    1.074343    1.131113    1.185769    0.000000    0.000000    0.000000
   13.000000    0.965169    1.006127    1.205202    0.000000    0.000000    0.000000
   13.500000    1.202319    0.953526    1.183630    0.000000    0.000000    0.000000
   14.000000    0.955673    0.983045    1.374012    0.000000    0.000000    0.000000
   14.500000    0.754762    0.977549    1.182332    0.000000    0.000000    0.000000
   15.000000    0.748670    0.817934    0.964567    0.000000    0.000000    0.000000
   15.500000    0.694209    0.786514    0.982646    0.000000    0.000000    0.000000
   16.000000    0.666510    0.725856    0.766200    0.000000    0.000000    0.000000
   16.500000    0.605868    0.557674    0.894496    0.000000    0.000000    0.000000
   17.000000    0.560746    0.438188    0.735228    0.000000    0.000000    0.000000
   17.500000    0.445625    0.430612    0.581887    0.000000    0.000000    0.000000
   18.000000    0.564353    0.499617    0.588625    0.000000    0.000000    0.000000
   18.500000    0.365880    0.428719    0.516174    0.000000    0.000000    0.000000
   19.000000    0.383141    0.402464    0.344136    0.000000    0.000000    0.000000
   19.500000    0.938498    0.910639    0.879576    0.000000    0.000000    0.000000
   20.000000    1.095769    1.004139    0.978013    0.000000    0.000000    0.000000
   20.500000    1.390472    1.336705    1.546363    0.000000    0.000000    0.000000
   21.000000    1.234297    1.290663    1.372517    0.000000    0.000000    0.000000
```

Every transition under 30 eV was moved up by the 0.679 eV that brings the gap to HSE06's, with its dipole kept, and ε₁ was found again. That takes the mean static permittivity from 4.46 to 4.16, with principal values from 4.14 to 4.17.

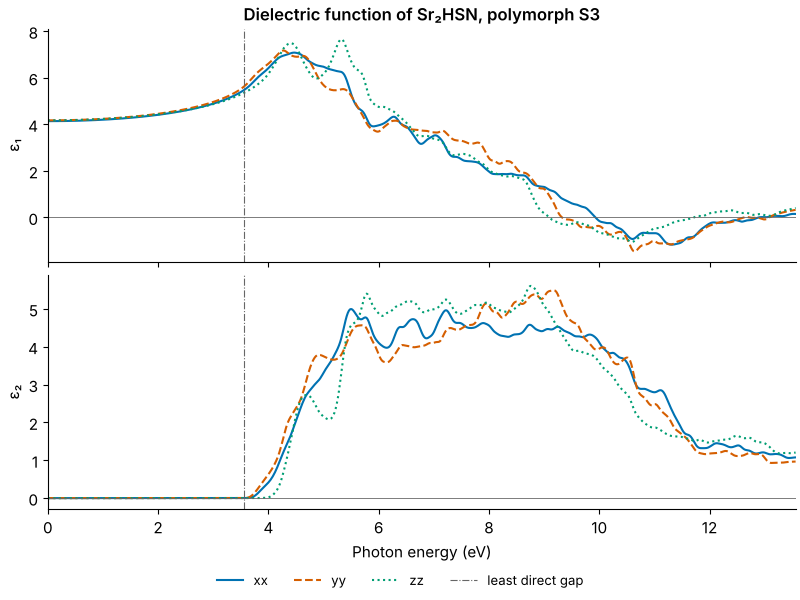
The real (top) and imaginary (bottom) diagonal parts of the dielectric tensor from independent transitions in r²SCAN+rVV10, moved up by 0.68 eV to HSE06's gap, smoothed by 0.05 eV.

The table gives the tensor that results, in the axes above, each value as a mean over 0.02 eV. The complex index is n + ik = √ε, the absorption coefficient is α = 4πk/λ, and the reflectance face on is |(√ε − 1)/(√ε + 1)|². In the table n, k and α are those of the mean of the tensor's diagonal, and R is the mean over its three principal polarisations.

| Energy (eV) | ε₁ xx | ε₁ yy | ε₁ zz | ε₂ xx | ε₂ yy | ε₂ zz | n | k | α (1/µm) | R (%) |
| --- | --- | --- | --- | --- | --- | --- | --- | --- | --- | --- |
| 0.0 | 4.14 | 4.17 | 4.17 | 0.00 | 0.00 | 0.00 | 2.039 | 0.000 | 0.00 | 11.7 |
| 0.5 | 4.15 | 4.19 | 4.18 | 0.00 | 0.00 | 0.00 | 2.043 | 0.000 | 0.00 | 11.7 |
| 1.0 | 4.20 | 4.23 | 4.23 | 0.00 | 0.00 | 0.00 | 2.054 | 0.000 | 0.00 | 11.9 |
| 1.5 | 4.28 | 4.32 | 4.31 | 0.00 | 0.00 | 0.00 | 2.074 | 0.000 | 0.00 | 12.2 |
| 2.0 | 4.41 | 4.45 | 4.43 | 0.00 | 0.00 | 0.00 | 2.105 | 0.000 | 0.00 | 12.7 |
| 2.5 | 4.60 | 4.65 | 4.60 | 0.00 | 0.00 | 0.00 | 2.149 | 0.000 | 0.00 | 13.3 |
| 2.6 | 4.65 | 4.70 | 4.65 | 0.00 | 0.00 | 0.00 | 2.160 | 0.000 | 0.00 | 13.5 |
| 2.7 | 4.70 | 4.76 | 4.70 | 0.00 | 0.00 | 0.00 | 2.172 | 0.000 | 0.00 | 13.7 |
| 2.8 | 4.76 | 4.82 | 4.75 | 0.00 | 0.00 | 0.00 | 2.185 | 0.000 | 0.00 | 13.8 |
| 2.9 | 4.82 | 4.89 | 4.80 | 0.00 | 0.00 | 0.00 | 2.199 | 0.000 | 0.00 | 14.1 |
| 3.0 | 4.89 | 4.96 | 4.87 | 0.00 | 0.00 | 0.00 | 2.215 | 0.000 | 0.00 | 14.3 |
| 3.1 | 4.96 | 5.04 | 4.93 | 0.00 | 0.00 | 0.00 | 2.232 | 0.000 | 0.00 | 14.5 |
| 3.2 | 5.05 | 5.14 | 5.01 | 0.00 | 0.00 | 0.00 | 2.251 | 0.000 | 0.00 | 14.8 |
| 3.3 | 5.15 | 5.24 | 5.09 | 0.00 | 0.00 | 0.00 | 2.272 | 0.000 | 0.00 | 15.1 |
| 3.4 | 5.26 | 5.37 | 5.18 | 0.00 | 0.00 | 0.00 | 2.295 | 0.000 | 0.00 | 15.4 |
| 3.5 | 5.38 | 5.51 | 5.29 | 0.00 | 0.00 | 0.00 | 2.323 | 0.000 | 0.00 | 15.8 |
| 3.6 | 5.54 | 5.70 | 5.40 | 0.00 | 0.00 | 0.00 | 2.355 | 0.000 | 0.00 | 16.3 |
| 3.7 | 5.75 | 5.98 | 5.54 | 0.01 | 0.05 | 0.00 | 2.399 | 0.004 | 0.16 | 16.9 |
| 3.8 | 6.00 | 6.23 | 5.70 | 0.11 | 0.23 | 0.00 | 2.445 | 0.023 | 0.89 | 17.6 |
| 3.9 | 6.20 | 6.42 | 5.89 | 0.27 | 0.43 | 0.01 | 2.485 | 0.048 | 1.88 | 18.2 |
| 4.0 | 6.41 | 6.60 | 6.15 | 0.40 | 0.62 | 0.01 | 2.528 | 0.068 | 2.77 | 18.8 |
| 4.1 | 6.67 | 6.82 | 6.51 | 0.61 | 0.85 | 0.10 | 2.584 | 0.101 | 4.19 | 19.6 |
| 4.2 | 6.90 | 7.09 | 6.95 | 0.96 | 1.18 | 0.29 | 2.646 | 0.153 | 6.52 | 20.6 |
| 4.3 | 6.96 | 7.21 | 7.35 | 1.32 | 1.81 | 0.83 | 2.690 | 0.246 | 10.71 | 21.4 |
| 4.4 | 7.06 | 6.95 | 7.53 | 1.62 | 2.15 | 1.48 | 2.699 | 0.324 | 14.44 | 21.7 |
| 4.5 | 7.09 | 6.89 | 7.38 | 2.06 | 2.37 | 2.21 | 2.700 | 0.410 | 18.71 | 22.1 |
| 4.6 | 7.01 | 6.95 | 6.87 | 2.45 | 2.62 | 2.68 | 2.679 | 0.482 | 22.46 | 22.2 |
| 4.7 | 6.77 | 6.92 | 6.40 | 2.77 | 3.20 | 2.74 | 2.646 | 0.549 | 26.13 | 22.1 |
| 4.8 | 6.64 | 6.51 | 6.02 | 2.93 | 3.63 | 2.61 | 2.595 | 0.589 | 28.64 | 21.8 |
| 4.9 | 6.50 | 6.00 | 5.93 | 3.07 | 3.81 | 2.31 | 2.550 | 0.600 | 29.82 | 21.4 |
| 5.0 | 6.51 | 5.67 | 6.16 | 3.31 | 3.75 | 2.17 | 2.545 | 0.604 | 30.61 | 21.4 |
| 5.1 | 6.36 | 5.50 | 6.48 | 3.51 | 3.67 | 2.04 | 2.545 | 0.604 | 31.23 | 21.5 |
| 5.2 | 6.32 | 5.45 | 7.08 | 3.79 | 3.64 | 2.17 | 2.582 | 0.620 | 32.69 | 22.1 |
| 5.3 | 6.26 | 5.48 | 7.81 | 4.06 | 3.71 | 2.92 | 2.640 | 0.675 | 36.25 | 23.1 |
| 5.4 | 6.12 | 5.52 | 7.43 | 4.80 | 4.11 | 4.44 | 2.657 | 0.837 | 45.81 | 24.5 |
| 5.5 | 5.29 | 5.26 | 6.69 | 5.12 | 4.49 | 4.71 | 2.571 | 0.929 | 51.78 | 24.5 |
| 5.6 | 4.75 | 4.84 | 6.34 | 4.90 | 4.66 | 4.71 | 2.494 | 0.953 | 54.12 | 24.0 |
| 5.7 | 4.66 | 4.45 | 6.33 | 4.69 | 4.58 | 4.96 | 2.465 | 0.962 | 55.57 | 23.8 |
| 5.8 | 4.07 | 3.89 | 5.20 | 4.99 | 4.48 | 5.61 | 2.352 | 1.069 | 62.83 | 23.9 |
| 5.9 | 3.87 | 3.77 | 4.80 | 4.35 | 4.14 | 5.08 | 2.268 | 0.997 | 59.63 | 22.2 |
| 6.0 | 3.96 | 3.56 | 4.63 | 4.06 | 3.80 | 4.93 | 2.228 | 0.957 | 58.18 | 21.3 |
| 6.1 | 4.01 | 3.93 | 4.80 | 4.00 | 3.67 | 4.87 | 2.259 | 0.925 | 57.20 | 21.2 |
| 6.2 | 4.22 | 4.11 | 4.60 | 3.94 | 3.53 | 4.84 | 2.265 | 0.906 | 56.93 | 21.0 |
| 6.3 | 4.38 | 4.10 | 4.51 | 4.36 | 3.82 | 5.08 | 2.293 | 0.963 | 61.49 | 22.0 |
| 6.4 | 3.92 | 4.03 | 4.29 | 4.44 | 4.25 | 5.09 | 2.261 | 1.016 | 65.90 | 22.4 |
| 6.5 | 3.94 | 3.92 | 4.11 | 4.57 | 4.11 | 5.21 | 2.247 | 1.030 | 67.85 | 22.5 |
| 6.6 | 3.62 | 3.76 | 3.76 | 4.77 | 4.04 | 5.19 | 2.200 | 1.061 | 70.97 | 22.6 |
| 6.7 | 3.31 | 3.76 | 3.43 | 4.69 | 4.04 | 5.12 | 2.156 | 1.071 | 72.73 | 22.4 |
| 6.8 | 3.18 | 3.72 | 3.54 | 4.29 | 4.03 | 4.91 | 2.133 | 1.034 | 71.26 | 21.6 |
| 6.9 | 3.49 | 3.85 | 3.62 | 4.22 | 4.09 | 4.93 | 2.167 | 1.019 | 71.26 | 21.7 |
| 7.0 | 3.57 | 3.74 | 3.38 | 4.30 | 4.00 | 4.94 | 2.149 | 1.027 | 72.87 | 21.7 |
| 7.1 | 3.39 | 3.63 | 3.29 | 4.70 | 4.01 | 5.05 | 2.140 | 1.071 | 77.10 | 22.3 |
| 7.2 | 3.18 | 3.76 | 3.14 | 5.03 | 4.54 | 5.27 | 2.161 | 1.145 | 83.53 | 23.6 |
| 7.3 | 2.60 | 3.47 | 2.71 | 4.77 | 4.58 | 5.16 | 2.071 | 1.168 | 86.39 | 23.3 |
| 7.4 | 2.68 | 3.33 | 2.69 | 4.58 | 4.46 | 4.93 | 2.048 | 1.137 | 85.31 | 22.7 |
| 7.5 | 2.49 | 3.31 | 2.73 | 4.66 | 4.49 | 4.85 | 2.038 | 1.145 | 87.06 | 22.7 |
| 7.6 | 2.44 | 3.21 | 2.72 | 4.48 | 4.62 | 5.05 | 2.034 | 1.160 | 89.34 | 22.9 |
| 7.7 | 2.41 | 3.14 | 2.63 | 4.56 | 4.57 | 5.21 | 2.028 | 1.179 | 91.99 | 23.2 |
| 7.8 | 2.39 | 3.26 | 2.37 | 4.54 | 4.67 | 5.08 | 2.018 | 1.181 | 93.38 | 23.2 |
| 7.9 | 2.17 | 2.91 | 2.30 | 4.78 | 5.09 | 5.17 | 2.006 | 1.250 | 100.10 | 24.3 |
| 8.0 | 2.05 | 2.34 | 1.96 | 4.60 | 4.99 | 5.19 | 1.934 | 1.274 | 103.30 | 24.4 |
| 8.1 | 1.91 | 2.53 | 2.04 | 4.37 | 4.80 | 5.04 | 1.919 | 1.234 | 101.30 | 23.6 |
| 8.2 | 1.84 | 2.17 | 1.81 | 4.26 | 4.67 | 4.89 | 1.863 | 1.237 | 102.79 | 23.4 |
| 8.3 | 1.82 | 2.40 | 1.74 | 4.27 | 4.81 | 4.94 | 1.880 | 1.243 | 104.59 | 23.6 |
| 8.4 | 1.92 | 2.45 | 1.84 | 4.31 | 5.03 | 4.93 | 1.905 | 1.249 | 106.30 | 23.8 |
| 8.5 | 1.78 | 2.06 | 1.73 | 4.29 | 5.21 | 5.00 | 1.876 | 1.289 | 111.02 | 24.4 |
| 8.6 | 1.79 | 1.90 | 1.64 | 4.38 | 5.06 | 5.14 | 1.864 | 1.304 | 113.62 | 24.7 |
| 8.7 | 1.76 | 1.92 | 1.45 | 4.66 | 5.20 | 5.57 | 1.888 | 1.361 | 120.03 | 25.9 |
| 8.8 | 1.40 | 1.56 | 0.80 | 4.57 | 5.40 | 5.59 | 1.815 | 1.429 | 127.43 | 27.1 |
| 8.9 | 1.31 | 1.11 | 0.33 | 4.49 | 5.39 | 5.40 | 1.744 | 1.459 | 131.63 | 27.8 |
| 9.0 | 1.37 | 1.33 | 0.19 | 4.40 | 5.30 | 5.05 | 1.728 | 1.423 | 129.77 | 27.1 |
| 9.1 | 1.13 | 0.86 | -0.08 | 4.40 | 5.40 | 4.93 | 1.671 | 1.469 | 135.49 | 28.2 |
| 9.2 | 1.14 | 0.59 | -0.15 | 4.53 | 5.51 | 4.62 | 1.650 | 1.481 | 138.13 | 28.6 |
| 9.3 | 0.73 | 0.06 | -0.29 | 4.48 | 5.14 | 4.38 | 1.555 | 1.501 | 141.45 | 29.3 |
| 9.4 | 0.69 | -0.15 | -0.31 | 4.30 | 4.80 | 4.17 | 1.500 | 1.474 | 140.44 | 28.9 |
| 9.5 | 0.61 | -0.11 | -0.28 | 4.32 | 4.63 | 3.90 | 1.476 | 1.451 | 139.74 | 28.5 |
| 9.6 | 0.61 | -0.18 | -0.14 | 4.29 | 4.80 | 3.90 | 1.488 | 1.455 | 141.56 | 28.4 |
| 9.7 | 0.43 | -0.46 | -0.29 | 4.13 | 4.12 | 3.76 | 1.396 | 1.435 | 141.04 | 28.6 |
| 9.8 | 0.31 | -0.47 | -0.35 | 4.33 | 4.12 | 3.84 | 1.402 | 1.461 | 145.08 | 29.2 |
| 9.9 | 0.06 | -0.43 | -0.48 | 4.31 | 3.94 | 3.77 | 1.365 | 1.466 | 147.13 | 29.6 |
| 10.0 | -0.26 | -0.31 | -0.65 | 4.28 | 4.00 | 3.56 | 1.334 | 1.480 | 149.99 | 30.3 |
| 10.1 | -0.14 | -0.52 | -0.65 | 3.93 | 3.95 | 3.38 | 1.293 | 1.452 | 148.64 | 29.9 |
| 10.2 | -0.11 | -0.76 | -0.74 | 3.80 | 3.67 | 3.26 | 1.241 | 1.441 | 149.02 | 30.3 |
| 10.3 | -0.44 | -0.66 | -0.93 | 3.77 | 3.49 | 3.06 | 1.189 | 1.447 | 151.05 | 31.2 |
| 10.4 | -0.46 | -0.56 | -0.86 | 3.68 | 3.57 | 2.85 | 1.183 | 1.424 | 150.06 | 30.6 |
| 10.5 | -0.71 | -0.81 | -0.87 | 3.59 | 3.64 | 2.76 | 1.145 | 1.452 | 154.53 | 31.9 |
| 10.6 | -1.00 | -1.50 | -1.16 | 3.23 | 3.55 | 2.43 | 1.021 | 1.504 | 161.58 | 35.8 |
| 10.7 | -0.75 | -1.32 | -0.87 | 2.92 | 2.78 | 2.16 | 0.954 | 1.375 | 149.08 | 33.3 |
| 10.8 | -0.62 | -1.15 | -0.76 | 2.92 | 2.67 | 1.98 | 0.953 | 1.323 | 144.86 | 31.8 |
| 10.9 | -0.71 | -1.23 | -0.67 | 2.81 | 2.54 | 1.87 | 0.918 | 1.308 | 144.56 | 32.0 |
| 11.0 | -0.66 | -0.87 | -0.43 | 2.74 | 2.63 | 1.91 | 0.964 | 1.259 | 140.38 | 29.0 |
| 11.1 | -0.71 | -1.15 | -0.44 | 2.96 | 2.29 | 1.81 | 0.925 | 1.273 | 143.27 | 30.7 |
| 11.2 | -1.14 | -1.13 | -0.40 | 2.81 | 2.27 | 1.71 | 0.879 | 1.289 | 146.33 | 31.9 |
| 11.3 | -1.16 | -1.24 | -0.27 | 2.40 | 2.03 | 1.65 | 0.813 | 1.246 | 142.65 | 32.3 |
| 11.4 | -1.15 | -0.99 | -0.21 | 2.06 | 1.80 | 1.66 | 0.780 | 1.180 | 136.31 | 31.3 |
| 11.5 | -1.10 | -0.98 | -0.15 | 1.73 | 1.69 | 1.69 | 0.747 | 1.141 | 133.02 | 31.6 |
| 11.6 | -0.81 | -0.96 | -0.05 | 1.66 | 1.58 | 1.57 | 0.744 | 1.078 | 126.70 | 29.4 |
| 11.7 | -0.89 | -0.90 | -0.06 | 1.53 | 1.34 | 1.47 | 0.691 | 1.047 | 124.14 | 30.6 |
| 11.8 | -0.60 | -0.64 | 0.21 | 1.29 | 1.20 | 1.47 | 0.712 | 0.924 | 110.45 | 26.1 |
| 11.9 | -0.43 | -0.51 | 0.06 | 1.32 | 1.14 | 1.50 | 0.727 | 0.907 | 109.34 | 24.5 |
| 12.0 | -0.24 | -0.34 | 0.20 | 1.34 | 1.20 | 1.47 | 0.780 | 0.856 | 104.07 | 20.8 |
| 12.1 | -0.19 | -0.24 | 0.20 | 1.49 | 1.18 | 1.49 | 0.810 | 0.856 | 104.93 | 19.7 |
| 12.2 | -0.20 | -0.18 | 0.27 | 1.37 | 1.16 | 1.47 | 0.804 | 0.828 | 102.43 | 19.0 |
| 12.3 | -0.18 | -0.15 | 0.26 | 1.41 | 1.33 | 1.55 | 0.837 | 0.853 | 106.38 | 18.8 |
| 12.4 | -0.13 | -0.19 | 0.33 | 1.36 | 1.20 | 1.64 | 0.836 | 0.836 | 105.04 | 18.7 |
| 12.5 | -0.07 | -0.07 | 0.24 | 1.40 | 1.08 | 1.66 | 0.840 | 0.821 | 103.96 | 17.8 |
| 12.6 | -0.21 | -0.01 | 0.19 | 1.26 | 1.07 | 1.56 | 0.802 | 0.808 | 103.18 | 18.3 |
| 12.7 | -0.07 | 0.06 | 0.24 | 1.31 | 1.18 | 1.61 | 0.851 | 0.804 | 103.49 | 16.8 |
| 12.8 | -0.10 | -0.03 | 0.09 | 1.19 | 1.18 | 1.52 | 0.801 | 0.810 | 105.03 | 18.1 |
| 12.9 | 0.01 | 0.00 | 0.18 | 1.23 | 1.21 | 1.49 | 0.829 | 0.790 | 103.28 | 16.7 |
| 13.0 | -0.01 | -0.14 | 0.05 | 1.20 | 1.07 | 1.48 | 0.780 | 0.802 | 105.64 | 18.5 |
| 13.1 | 0.06 | 0.05 | 0.04 | 1.14 | 0.92 | 1.35 | 0.770 | 0.738 | 98.03 | 16.4 |
| 13.2 | 0.07 | 0.12 | 0.15 | 1.18 | 0.97 | 1.22 | 0.787 | 0.712 | 95.22 | 15.0 |
| 13.3 | 0.06 | 0.19 | 0.27 | 1.18 | 0.97 | 1.19 | 0.806 | 0.690 | 92.97 | 13.8 |
| 13.4 | 0.09 | 0.27 | 0.32 | 1.06 | 0.98 | 1.20 | 0.815 | 0.663 | 90.05 | 12.8 |
| 13.5 | 0.16 | 0.26 | 0.38 | 1.05 | 0.92 | 1.16 | 0.821 | 0.637 | 87.12 | 11.9 |
| 14.0 | 0.37 | 0.30 | 0.22 | 1.15 | 1.00 | 1.34 | 0.865 | 0.673 | 95.48 | 12.0 |
| 14.5 | 0.19 | 0.44 | 0.52 | 1.01 | 0.98 | 1.19 | 0.869 | 0.610 | 89.58 | 10.4 |
| 15.0 | 0.22 | 0.42 | 0.24 | 0.89 | 0.90 | 1.21 | 0.817 | 0.612 | 92.99 | 11.2 |
| 15.5 | 0.47 | 0.45 | 0.32 | 0.72 | 0.88 | 0.96 | 0.826 | 0.518 | 81.35 | 8.3 |
| 16.0 | 0.53 | 0.56 | 0.47 | 0.79 | 0.89 | 0.91 | 0.873 | 0.494 | 80.03 | 6.9 |
| 16.5 | 0.56 | 0.53 | 0.50 | 0.67 | 0.73 | 0.73 | 0.842 | 0.424 | 70.89 | 5.7 |
| 17.0 | 0.65 | 0.52 | 0.79 | 0.59 | 0.62 | 0.83 | 0.894 | 0.381 | 65.67 | 4.4 |
| 17.5 | 0.70 | 0.61 | 0.55 | 0.61 | 0.51 | 0.77 | 0.866 | 0.363 | 64.35 | 4.2 |
| 18.0 | 0.73 | 0.80 | 0.58 | 0.49 | 0.43 | 0.57 | 0.883 | 0.283 | 51.60 | 2.7 |
| 18.5 | 0.94 | 0.97 | 0.83 | 0.56 | 0.52 | 0.58 | 0.996 | 0.277 | 52.02 | 1.9 |
| 19.0 | 0.92 | 1.01 | 0.82 | 0.43 | 0.46 | 0.53 | 0.987 | 0.240 | 46.23 | 1.5 |
| 19.5 | 1.30 | 1.31 | 1.13 | 0.36 | 0.42 | 0.38 | 1.129 | 0.171 | 33.72 | 1.0 |
| 20.0 | 1.66 | 1.64 | 1.55 | 0.72 | 0.73 | 0.81 | 1.304 | 0.290 | 58.73 | 3.3 |
| 20.5 | 1.38 | 1.45 | 1.44 | 1.14 | 1.02 | 0.96 | 1.263 | 0.412 | 85.61 | 4.5 |
| 21.0 | 1.46 | 1.52 | 1.57 | 1.14 | 1.14 | 1.50 | 1.321 | 0.476 | 101.30 | 5.9 |
| 21.5 | 1.15 | 1.27 | 1.12 | 1.36 | 1.43 | 1.59 | 1.237 | 0.590 | 128.64 | 7.6 |

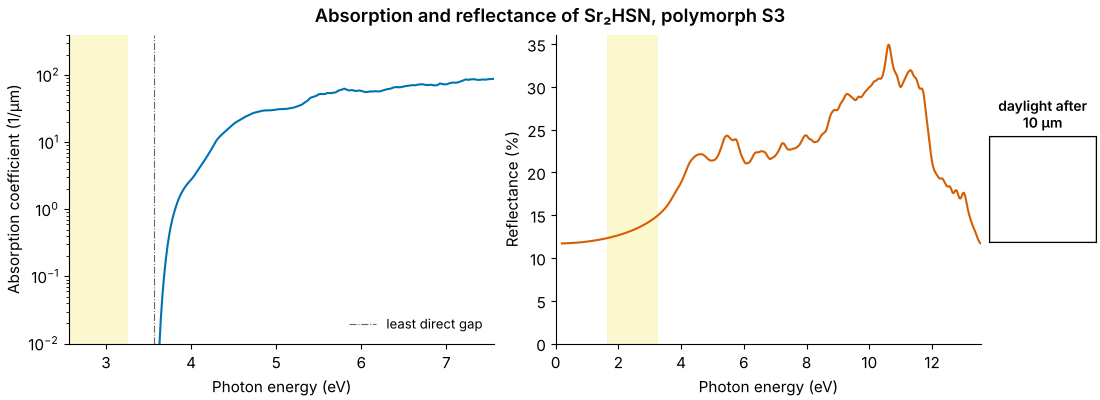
The absorption coefficient of the mean permittivity (left), and the reflectance face on as a mean over polarisations, smoothed by 0.05 eV (middle), moved up by 0.68 eV to HSE06's gap. Yellow marks the visible range. The square is the colour of daylight after 10 µm of the crystal, with no loss to reflection.

Daylight that has passed 10 µm of the crystal has the CIELAB coordinates L* 100, a* 0, b* 0, which is colourless. With no shift it has L* 100, a* -1, b* 2, which is colourless. Daylight and the eye are the CIE's standards, D65 and the observer of 1931. Excitons, which are left out, absorb below the gap, and so could colour it.

These are the most prominent peaks of the mean ε₂ between bands below 14 eV, after smoothing by 0.1 eV. The shares are those of the transitions within 0.25 eV of each, by the shells on which they start and end.

| Energy (eV) | ε₂ | Largest shares |
| --- | --- | --- |
| 5.72 | 4.77 | N p → Sr d 39% and S p → Sr d 17% |
| 8.78 | 5.11 | N p → Sr d 33%, S p → Sr d 26% and Sr d → Sr d 9% |

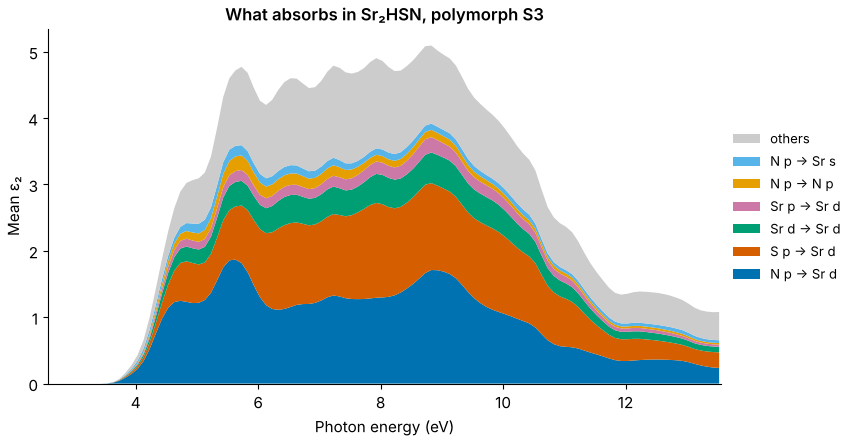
The mean ε₂, moved up by 0.68 eV to HSE06's gap, smoothed by 0.1 eV and split by the shells on which its transitions start and end. The shares are those at the coarser mesh's points, by the states' weights in the atoms' spheres.

#### Energy loss and films

A fast electron loses energy in proportion to −Im(1/ε), which peaks at a plasmon, where ε₁ passes through zero. A peak at which ε₁ stays far from zero comes from transitions between bands, and the main plasmon can lie above the range shown. Local fields, which are left out, move such peaks, and transitions above 30 eV count here only by their static part.

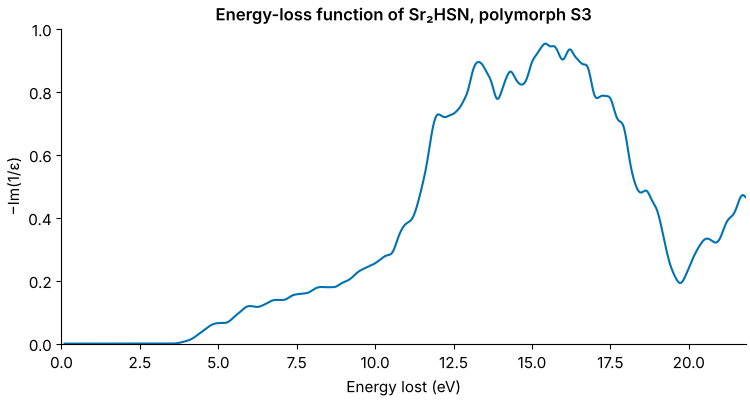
The loss function of the mean permittivity, as fast electrons would see it at small angles, moved up by 0.68 eV to HSE06's gap, smoothed by 0.1 eV.

| Peak (eV) | −Im(1/ε) | ε₁ there | ε₂ there |
| --- | --- | --- | --- |
| 13.30 | 0.89 | 0.17 | 1.11 |
| 15.44 | 0.95 | 0.37 | 0.87 |

A free-standing film of thickness d passes the share |(1 − r²) e^(iδ) / (1 − r² e^(2iδ))|² of the light, with r = (√ε − 1)/(√ε + 1) and δ = 2π √ε d/λ. The table gives it in %, for the mean permittivity.

| Wavelength (nm) | 50 nm | 200 nm | 1000 nm |
| --- | --- | --- | --- |
| 193 | 2.6 | 0.0 | 0.0 |
| 248 | 15.3 | 0.1 | 0.0 |
| 355 | 58.8 | 56.1 | 95.7 |
| 405 | 56.5 | 78.9 | 99.9 |
| 486 | 59.1 | 76.6 | 89.4 |
| 589 | 64.6 | 60.8 | 84.7 |
| 656 | 68.2 | 72.1 | 63.1 |
| 1064 | 83.2 | 79.2 | 91.3 |
| 1550 | 91.0 | 62.3 | 67.0 |
| 2500 | 96.3 | 69.4 | 66.6 |

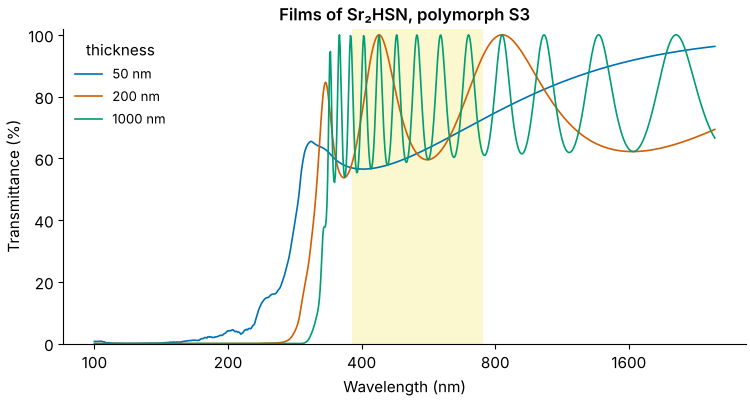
The transmittance of free-standing films of fine grains, with their interference fringes, moved up by 0.68 eV to HSE06's gap. Yellow marks the visible range.

#### Refractive index

Under the gap the principal indices are the roots of the tensor's eigenvalues, and the birefringence is the greatest less the least. The lattice's part, which lowers the index in the infrared, is left out.

| Wavelength (nm) | Least | Middle | Greatest | Mean | Birefringence |
| --- | --- | --- | --- | --- | --- |
| 405 | 2.215 | 2.221 | 2.239 | 2.225 | 0.023 |
| 486 | 2.150 | 2.151 | 2.163 | 2.155 | 0.013 |
| 589 | 2.108 | 2.112 | 2.119 | 2.113 | 0.011 |
| 656 | 2.092 | 2.097 | 2.102 | 2.097 | 0.010 |
| 1064 | 2.055 | 2.062 | 2.064 | 2.060 | 0.009 |
| 1550 | 2.044 | 2.051 | 2.052 | 2.049 | 0.009 |
| 2500 | 2.038 | 2.045 | 2.046 | 2.043 | 0.008 |
| 5000 | 2.035 | 2.043 | 2.043 | 2.040 | 0.008 |

The Abbe number is (n₅₈₉ − 1)/(n₄₈₆ − n₆₅₆) = 1.1127/0.05765 = 19. Infrared phonons and excitons, which are missing, would both lower it.

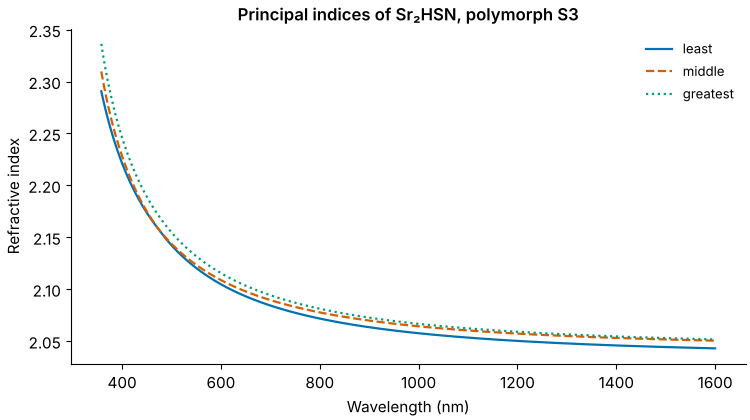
The three principal refractive indices where the crystal doesn't absorb by direct transitions, moved up by 0.68 eV to HSE06's gap. The lattice's part is left out.

Up to 2.67 eV the mean permittivity fits Sellmeier's form n² = 2.2553 + 1.9040 λ²/(λ² − 0.04779), with λ in µm, and misses by 2.0e-04 as a root mean square. From it come the group index, n − λ dn/dλ, and the dispersion of the group velocity, λ³/(2πc²) d²n/dλ². The lattice's part, which turns the dispersion negative in the infrared, is left out.

| Wavelength (nm) | Index | Group index | Dispersion (fs²/mm) |
| --- | --- | --- | --- |
| 486 | 2.155 | 2.436 | 939 |
| 589 | 2.113 | 2.280 | 620 |
| 656 | 2.097 | 2.225 | 510 |
| 1064 | 2.060 | 2.102 | 253 |
| 1550 | 2.049 | 2.068 | 162 |
| 2500 | 2.043 | 2.050 | 97 |

#### Excitons

The band structure's run gave the edges' curvatures along x, y and z, as inverse masses in units of the free electron's: 2.289, 0.703, 0.231 for holes and 3.045, 2.961, 0.787 for electrons. Their means are 1.074 and 2.264, so the reduced mass is μ = 1/(1.074 + 2.264) = 0.300. With the electronic permittivity ε = 4.16, the hydrogen model binds an exciton by 13.606 eV × μ/ε² = 236 meV, at a radius of 0.529 Å × ε/μ = 7.3 Å. That radius is under 8 Å, the least at which the model is trusted here, so the number only says that the exciton is tightly bound.

#### As a solar absorber

A film of thickness d with a mirror behind it absorbs the share 1 − exp(−2αd) of each energy in the standard spectrum AM1.5G (ASTM G173, 1000 W/m²), which gives its short-circuit current J. Its dark current is taken as the emission of a perfect absorber with its gap of 3.5643 eV, without spin–orbit coupling, at 300 K: J₀ = 2πq (kT)³ (x² + 2x + 2) exp(−x)/(h³c²) = 6.99e-54 mA/cm², with q the electron's charge and x the gap over kT. So a weak edge lowers the current, and isn't allowed to raise the open-circuit voltage, V = kT ln(J/J₀ + 1)/q. The efficiency is the greatest power on the diode's curve, J × V × the fill factor, over the sunlight's. All the sunlight above the gap would give 0.3 mA/cm² and 1.0%, which is Shockley and Queisser's limit. Defects, reflection and transport are left out.

| Thickness (nm) | J (mA/cm²) | Share of the light above the gap (%) | V (V) | Fill factor | Efficiency (%) |
| --- | --- | --- | --- | --- | --- |
| 50 | 0.02 | 5 | 3.060 | 0.952 | 0.1 |
| 100 | 0.03 | 10 | 3.076 | 0.952 | 0.1 |
| 200 | 0.06 | 17 | 3.091 | 0.952 | 0.2 |
| 500 | 0.11 | 31 | 3.106 | 0.952 | 0.3 |
| 1000 | 0.14 | 42 | 3.114 | 0.952 | 0.4 |
| 2000 | 0.18 | 52 | 3.119 | 0.952 | 0.5 |
| 5000 | 0.21 | 62 | 3.124 | 0.952 | 0.6 |

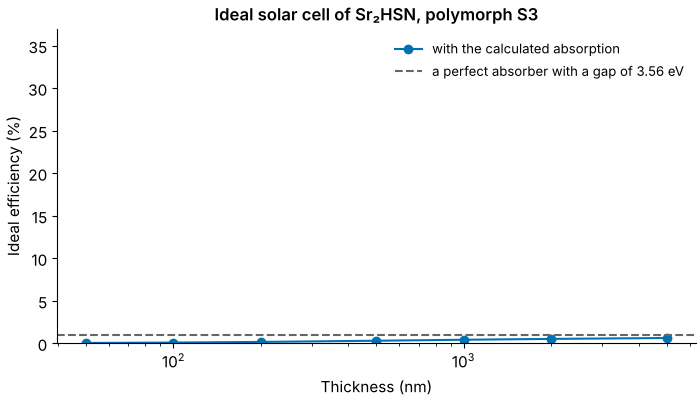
An ideal solar cell's efficiency against the film's thickness, with two passes of the light and a perfect absorber's dark current.

#### Error bars

Each value was found again from the coarser mesh's spectrum, and with the gap raised by its own error bar. Its error bar is the root of the sum of the two changes' squares. That covers the sampling of the Brillouin zone alone, and not along a₃, where both meshes have the same count. The last column has each value with r²SCAN+rVV10's own gap, and so shows how much it hangs on the functional. Neither covers excitons, local fields or the lattice's motion.

|  | Finer mesh | Coarser mesh | Gap raised by its error bar | ± | With no shift |
| --- | --- | --- | --- | --- | --- |
| Mean electronic permittivity after the shift | 4.159 | 4.183 | 4.157 | 0.024 | 4.464 |
| Least principal permittivity | 4.137 | 4.172 | 4.135 | 0.035 | 4.441 |
| Greatest principal permittivity | 4.171 | 4.200 | 4.169 | 0.029 | 4.482 |
| Mean index at 589 nm | 2.1127 | 2.1183 | 2.1120 | 0.0056 | 2.2200 |
| Birefringence at 589 nm without local fields | 0.0108 | 0.0019 | 0.0108 | 0.0089 | 0.0163 |
| Abbe number | 19.3 | 19.6 | 19.3 | 0.3 | 13.1 |
| Energy at which absorption first reaches 1 per µm (eV) | 3.812 | 3.869 | 3.816 | 0.058 | 3.156 |
| Absorption 0.5 eV above the least direct gap (1/µm) | 3.59 | 3.26 | 3.60 | 0.34 | 2.97 |
| Absorption 1 eV above the least direct gap (1/µm) | 21.12 | 16.99 | 21.14 | 4.12 | 17.84 |
| Ideal solar efficiency of a 500 nm film (%) | 0.31 | 0.23 | 0.30 | 0.08 | 3.06 |
| Ideal solar efficiency of a 2 µm film (%) | 0.53 | 0.45 | 0.51 | 0.08 | 3.99 |
| Solar limit of a perfect absorber with the same gap (%) | 1.02 | 1.02 | 1.00 | 0.02 | 6.00 |
| Reflectance at 589 nm (%) | 12.78 | 12.86 | 12.77 | 0.08 | 14.35 |

The error bar of HSE06's gaps is the 0.0050 eV between its two meshes, and covers the mesh alone.

#### Limits

The shift rests on HSE06. Another hybrid can give another gap, which the error bars don't cover.

The exciton's radius is too small for the hydrogen model, so its binding is only a rough size.

Local fields differ between the axes, so they can change the birefringence by far more than its error bar here. A self-consistent response to a field includes them, and this spectrum doesn't.



Further known sources of error: the limited number of empty bands.

## Carrier masses of Sr2HSN (S3)

The bands are VASP's, in r²SCAN, with a Hubbard U where the polymorph has one.

The values are those of state S3, which stands for the polymorph.

### The bands

The cell, in Å, is the one relaxed in r²SCAN+rVV10, with 40 atoms. Tensors below are in its Cartesian frame, directions in square brackets are the nearest short multiples of its vectors, within 8°, and k-points are fractions of its reciprocal vectors.

```
   -4.0149     0.0000     0.0000
    0.0000     0.0000    -6.0149
    0.0000   -31.9279     0.0000
```

The density was found in r²SCAN without spin–orbit coupling, in VASP, with plane waves to 500 eV on a 6×4×2 mesh. rVV10, which serves the forces, is left out.

VASP printed these iterations, with the energy, its change and the residuals:

```
       N       E                     dE             d eps       ncg     rms          rms(c)
DAV:   1    -0.541139120389E+03   -0.54114E+03   -0.82177E+00  8721   0.946E+00    0.373E+01
DAV:   2    -0.541025493625E+03    0.11363E+00   -0.60862E-01 11529   0.331E+00    0.198E+01
DAV:   3    -0.541031085429E+03   -0.55918E-02   -0.20404E-01  9864   0.111E+00    0.127E+00
DAV:   4    -0.541027793083E+03    0.32923E-02   -0.95660E-02 10719   0.826E-01    0.215E+00
DAV:   5    -0.541025032106E+03    0.27610E-02   -0.20524E-02 10431   0.414E-01    0.124E-01
DAV:   6    -0.541025061983E+03   -0.29877E-04   -0.10635E-03  8298   0.948E-02    0.771E-02
DAV:   7    -0.541025046579E+03    0.15404E-04   -0.19166E-04  7839   0.512E-02    0.663E-02
DAV:   8    -0.541025056045E+03   -0.94663E-05   -0.26443E-05  5256   0.304E-02    0.380E-02
DAV:   9    -0.541025056789E+03   -0.74413E-06   -0.86753E-06  5103   0.169E-02
   1 F= -.54102506E+03 E0= -.54102506E+03  d E =-.638949E-17
```

Transport needs the bands' slopes within a few kT of each edge, which a uniform mesh smooths over where a valley is narrow. So the levels were found on a 10×8×2 mesh, and its spacing was then halved, up to three times, wherever a band bends sharply near an edge. That gave 153 distinct k-points, 60 of them on the uniform mesh. 28 valence and 10 conduction bands come within 1.2 eV of the edges, and BoltzTraP2 fitted each by a Fourier series that reaches 236 Å in real space. The density, the levels and the fit took 2105 s on 60 CPUs (AMD EPYC).

These are the levels in eV that VASP returned at those k-points, beginning with the nearest to either edge. V1 is the highest valence level and C1 the lowest conduction level.

| k | V3 | V2 | V1 | C1 | C2 | C3 |
| --- | --- | --- | --- | --- | --- | --- |
| (0, 0, 0) | 3.1201 | 3.1576 | 3.1726 | 6.0993 | 6.4939 | 6.4946 |
| (0, 0.062, 0) | 3.1152 | 3.1523 | 3.1688 | 6.1119 | 6.5064 | 6.5073 |
| (0, 0, 0.25) | 3.1184 | 3.1396 | 3.1661 | 6.1264 | 6.3308 | 6.5677 |
| (0, 0.062, 0.25) | 3.1148 | 3.1343 | 3.1624 | 6.1390 | 6.3434 | 6.6220 |
| (0, 0.125, 0) | 3.1026 | 3.1384 | 3.1583 | 6.1492 | 6.5434 | 6.5442 |
| (0, 0, 0.375) | 3.1177 | 3.1340 | 3.1582 | 6.1597 | 6.2628 | 6.5994 |
| (0, 0.031, 0.375) | 3.1163 | 3.1331 | 3.1573 | 6.1628 | 6.2660 | 6.6129 |
| (0.025, 0, 0.375) | 3.1050 | 3.1324 | 3.1560 | 6.1771 | 6.2799 | 6.6137 |
| (0.025, 0.031, 0.375) | 3.1041 | 3.1314 | 3.1549 | 6.1803 | 6.2831 | 6.6271 |
| (0, 0.062, 0.375) | 3.1124 | 3.1304 | 3.1545 | 6.1723 | 6.2754 | 6.6524 |
| (0, 0.125, 0.25) | 3.1045 | 3.1204 | 3.1518 | 6.1762 | 6.3804 | 6.7350 |
| (0.025, 0.062, 0.375) | 3.1015 | 3.1282 | 3.1516 | 6.1897 | 6.2925 | 6.6663 |
| (0.05, 0, 0.25) | 3.0859 | 3.1119 | 3.1508 | 6.1957 | 6.3970 | 6.6270 |
| (0, 0.094, 0.375) | 3.1062 | 3.1259 | 3.1500 | 6.1879 | 6.2910 | 6.7153 |
| (0.05, 0, 0.375) | 3.0739 | 3.1260 | 3.1493 | 6.2284 | 6.3301 | 6.6551 |
| (0.025, 0, 0.5) | 3.0866 | 3.1425 | 3.1490 | 6.2203 | 6.2252 | 6.6469 |
| (0, 0, 0.5) | 3.0975 | 3.1468 | 3.1481 | 6.2031 | 6.2077 | 6.6339 |
| (0.05, 0.031, 0.375) | 3.0737 | 3.1248 | 3.1479 | 6.2316 | 6.3332 | 6.6682 |
| (0.025, 0.031, 0.5) | 3.0857 | 3.1416 | 3.1478 | 6.2235 | 6.2283 | 6.6598 |
| (0, 0.031, 0.5) | 3.0961 | 3.1459 | 3.1471 | 6.2064 | 6.2109 | 6.6468 |
| (0.025, 0.094, 0.375) | 3.0972 | 3.1232 | 3.1464 | 6.2053 | 6.3080 | 6.7286 |
| (0.05, 0, 0.5) | 3.0607 | 3.1333 | 3.1462 | 6.2707 | 6.2764 | 6.6847 |
| (0.05, 0.062, 0.25) | 3.0867 | 3.1071 | 3.1460 | 6.2081 | 6.4095 | 6.6795 |
| (0.05, 0.031, 0.5) | 3.0604 | 3.1322 | 3.1448 | 6.2739 | 6.2795 | 6.6972 |
| (0, 0.062, 0.5) | 3.0918 | 3.1432 | 3.1442 | 6.2159 | 6.2202 | 6.6847 |
| (0.025, 0.062, 0.5) | 3.0830 | 3.1387 | 3.1442 | 6.2331 | 6.2375 | 6.6974 |
| (0.05, 0.062, 0.375) | 3.0727 | 3.1214 | 3.1441 | 6.2409 | 6.3426 | 6.7064 |
| (0, 0.125, 0.375) | 3.0982 | 3.1199 | 3.1439 | 6.2095 | 6.3125 | 6.7973 |
| (0.05, 0, 0) | 3.0964 | 3.1134 | 3.1438 | 6.1690 | 6.5570 | 6.5581 |
| (0, 0.188, 0) | 3.0864 | 3.1198 | 3.1426 | 6.2101 | 6.6024 | 6.6030 |
| (0.05, 0.062, 0.5) | 3.0595 | 3.1291 | 3.1406 | 6.2834 | 6.2887 | 6.7337 |
| (0, 0.094, 0.5) | 3.0852 | 3.1388 | 3.1396 | 6.2317 | 6.2356 | 6.7449 |
| (0.025, 0.125, 0.375) | 3.0914 | 3.1166 | 3.1396 | 6.2268 | 6.3295 | 6.8100 |
| (0.05, 0.062, 0) | 3.0898 | 3.1136 | 3.1390 | 6.1814 | 6.5695 | 6.5708 |
| (0.025, 0.094, 0.5) | 3.0785 | 3.1340 | 3.1386 | 6.2488 | 6.2529 | 6.7570 |
| (0.05, 0.094, 0.375) | 3.0706 | 3.1158 | 3.1381 | 6.2564 | 6.3580 | 6.7670 |
| (0, 0.156, 0.375) | 3.0890 | 3.1126 | 3.1366 | 6.2370 | 6.3398 | 6.8627 |
| (0, 0.188, 0.25) | 3.0896 | 3.1015 | 3.1361 | 6.2371 | 6.4401 | 6.7937 |
| (0.075, 0, 0.375) | 3.0445 | 3.1154 | 3.1350 | 6.3108 | 6.4107 | 6.7188 |
| (0.075, 0, 0.5) | 3.0319 | 3.1204 | 3.1345 | 6.3515 | 6.3588 | 6.7427 |
| (0.05, 0.094, 0.5) | 3.0576 | 3.1240 | 3.1340 | 6.2991 | 6.3039 | 6.7916 |
| (0.075, 0.031, 0.375) | 3.0440 | 3.1142 | 3.1336 | 6.3139 | 6.4138 | 6.7313 |
| (0, 0.125, 0.5) | 3.0766 | 3.1330 | 3.1334 | 6.2536 | 6.2569 | 6.8233 |
| (0.05, 0.125, 0.25) | 3.0831 | 3.0938 | 3.1331 | 6.2450 | 6.4463 | 6.7940 |
| (0.075, 0.031, 0.5) | 3.0317 | 3.1194 | 3.1331 | 6.3547 | 6.3618 | 6.7546 |
| (0.025, 0.156, 0.375) | 3.0844 | 3.1087 | 3.1315 | 6.2542 | 6.3567 | 6.8768 |
| (0.025, 0.125, 0.5) | 3.0724 | 3.1278 | 3.1314 | 6.2706 | 6.2741 | 6.8346 |
| (0.05, 0.125, 0.375) | 3.0675 | 3.1084 | 3.1304 | 6.2778 | 6.3794 | 6.8459 |
| (0.075, 0.062, 0.375) | 3.0424 | 3.1108 | 3.1297 | 6.3232 | 6.4231 | 6.7676 |
| (0.075, 0.062, 0.5) | 3.0308 | 3.1162 | 3.1288 | 6.3641 | 6.3709 | 6.7892 |
| (0, 0.188, 0.375) | 3.0790 | 3.1044 | 3.1282 | 6.2702 | 6.3726 | 6.8946 |
| (0.05, 0.125, 0) | 3.0762 | 3.1095 | 3.1265 | 6.2183 | 6.6065 | 6.6077 |
| (0, 0.156, 0.5) | 3.0666 | 3.1258 | 3.1259 | 6.2813 | 6.2840 | 6.9148 |
| (0.05, 0.125, 0.5) | 3.0544 | 3.1172 | 3.1256 | 6.3208 | 6.3250 | 6.8666 |
| (0, 0.25, 0) | 3.0699 | 3.0995 | 3.1242 | 6.2938 | 6.6815 | 6.6818 |
| (0.075, 0.094, 0.375) | 3.0400 | 3.1052 | 3.1237 | 6.3385 | 6.4384 | 6.8250 |
| (0.025, 0.156, 0.5) | 3.0651 | 3.1203 | 3.1228 | 6.2983 | 6.3012 | 6.9250 |
| (0.025, 0.188, 0.375) | 3.0765 | 3.0998 | 3.1226 | 6.2873 | 6.3895 | 6.9089 |
| (0.075, 0.094, 0.5) | 3.0292 | 3.1112 | 3.1222 | 6.3797 | 6.3860 | 6.8436 |
| (0.05, 0.156, 0.375) | 3.0633 | 3.0995 | 3.1214 | 6.3050 | 6.4064 | 6.9170 |
| (0, 0.219, 0.375) | 3.0686 | 3.0955 | 3.1192 | 6.3090 | 6.4109 | 6.9306 |
| (0, 0.188, 0.5) | 3.0559 | 3.1172 | 3.1179 | 6.3147 | 6.3167 | 6.9770 |
| (0, 0.25, 0.25) | 3.0734 | 3.0808 | 3.1177 | 6.3204 | 6.5212 | 6.8702 |
| (0.075, 0.125, 0.375) | 3.0367 | 3.0977 | 3.1160 | 6.3597 | 6.4595 | 6.8989 |
| (0.05, 0.156, 0.5) | 3.0500 | 3.1089 | 3.1158 | 6.3482 | 6.3518 | 6.9533 |
| (0.05, 0.188, 0.25) | 3.0731 | 3.0756 | 3.1154 | 6.3051 | 6.5055 | 6.8531 |
| (0.075, 0.125, 0.5) | 3.0265 | 3.1044 | 3.1137 | 6.4012 | 6.4068 | 6.9134 |
| (0.025, 0.188, 0.5) | 3.0572 | 3.1118 | 3.1134 | 6.3315 | 6.3338 | 6.9885 |
| (0.1, 0, 0.5) | 3.0060 | 3.1013 | 3.1133 | 6.4580 | 6.4685 | 6.8137 |
| (0.025, 0.219, 0.375) | 3.0683 | 3.0903 | 3.1130 | 6.3260 | 6.4276 | 6.9449 |
| (0.05, 0.188, 0) | 3.0606 | 3.0991 | 3.1098 | 6.2786 | 6.6654 | 6.6662 |
| (0, 0.219, 0.5) | 3.0447 | 3.1078 | 3.1092 | 6.3535 | 6.3549 | 7.0165 |
| (0.1, 0, 0.25) | 3.0408 | 3.0895 | 3.1083 | 6.3889 | 6.5804 | 6.7779 |
| (0.1, 0.062, 0.5) | 3.0032 | 3.0974 | 3.1080 | 6.4707 | 6.4805 | 6.8554 |
| (0.075, 0.156, 0.375) | 3.0327 | 3.0886 | 3.1071 | 6.3866 | 6.4863 | 6.9739 |
| (0, 0.312, 0) | 3.0599 | 3.0798 | 3.1054 | 6.3992 | 6.7791 | 6.7795 |
| (0.05, 0.188, 0.5) | 3.0448 | 3.0996 | 3.1052 | 6.3812 | 6.3841 | 7.0199 |
| (0.1, 0.062, 0.25) | 3.0371 | 3.0848 | 3.1039 | 6.4012 | 6.5929 | 6.8239 |
| (0.075, 0.156, 0.5) | 3.0230 | 3.0962 | 3.1039 | 6.4285 | 6.4333 | 6.9924 |
| (0.025, 0.219, 0.5) | 3.0492 | 3.1026 | 3.1034 | 6.3703 | 6.3719 | 7.0285 |
| (0, 0.25, 0.5) | 3.0334 | 3.0981 | 3.1001 | 6.3978 | 6.3985 | 7.0600 |
| (0, 0.312, 0.25) | 3.0608 | 3.0608 | 3.0989 | 6.4254 | 6.6224 | 6.9625 |
| (0.1, 0, 0) | 3.0618 | 3.0679 | 3.0976 | 6.3635 | 6.7270 | 6.7325 |
| (0.05, 0.25, 0.25) | 3.0528 | 3.0622 | 3.0954 | 6.3874 | 6.5858 | 6.9296 |
| (0.1, 0.125, 0.5) | 2.9971 | 3.0863 | 3.0941 | 6.5078 | 6.5159 | 6.9635 |
| (0.1, 0.125, 0.25) | 3.0286 | 3.0713 | 3.0923 | 6.4373 | 6.6295 | 6.9382 |
| (0.05, 0.25, 0) | 3.0452 | 3.0846 | 3.0918 | 6.3611 | 6.7440 | 6.7445 |
| (0, 0.375, 0) | 3.0583 | 3.0626 | 3.0883 | 6.5255 | 6.8928 | 6.8944 |
| (0.1, 0.125, 0) | 3.0397 | 3.0582 | 3.0827 | 6.4118 | 6.7785 | 6.7832 |
| (0.05, 0.25, 0.5) | 3.0330 | 3.0789 | 3.0827 | 6.4635 | 6.4649 | 7.1076 |
| (0, 0.312, 0.5) | 3.0264 | 3.0789 | 3.0823 | 6.5013 | 6.5022 | 7.1505 |
| (0.1, 0.188, 0.25) | 3.0175 | 3.0518 | 3.0765 | 6.4959 | 6.6881 | 7.0089 |
| (0.05, 0.312, 0.25) | 3.0324 | 3.0496 | 3.0754 | 6.4909 | 6.6859 | 7.0216 |
| (0.1, 0.188, 0.5) | 2.9888 | 3.0697 | 3.0747 | 6.5673 | 6.5733 | 7.0941 |
| (0.05, 0.312, 0) | 3.0315 | 3.0690 | 3.0742 | 6.4650 | 6.8409 | 6.8414 |
| (0, 0.375, 0.5) | 3.0229 | 3.0624 | 3.0666 | 6.6241 | 6.6269 | 7.1841 |
| (0, 0.5, 0) | 3.0419 | 3.0650 | 3.0650 | 6.8321 | 6.8321 | 7.1341 |
| (0.05, 0.312, 0.5) | 3.0218 | 3.0579 | 3.0607 | 6.5664 | 6.5666 | 7.2019 |
| (0.1, 0.25, 0) | 2.9898 | 3.0345 | 3.0532 | 6.5501 | 6.9175 | 6.9195 |
| (0.1, 0.25, 0.5) | 2.9796 | 3.0499 | 3.0530 | 6.6475 | 6.6515 | 7.2067 |
| (0, 0.5, 0.5) | 3.0151 | 3.0494 | 3.0494 | 6.9049 | 6.9049 | 6.9495 |
| (0.15, 0, 0.5) | 2.9845 | 3.0441 | 3.0489 | 6.7110 | 6.7457 | 6.9106 |
| (0.15, 0.062, 0.5) | 2.9761 | 3.0411 | 3.0454 | 6.7265 | 6.7580 | 6.9320 |
| (0.5, 0, 0) | 2.8530 | 2.8710 | 2.8710 | 6.2272 | 6.2272 | 6.3220 |
| (0.15, 0, 0.25) | 3.0045 | 3.0364 | 3.0442 | 6.6636 | 6.8199 | 6.9075 |
| (0.15, 0.062, 0.25) | 2.9980 | 3.0335 | 3.0403 | 6.6772 | 6.8352 | 6.9308 |
| (0.15, 0.125, 0.5) | 2.9560 | 3.0322 | 3.0355 | 6.7702 | 6.7943 | 6.9948 |
| (0.15, 0.125, 0.25) | 2.9823 | 3.0244 | 3.0302 | 6.7161 | 6.8796 | 6.9956 |
| (0.4, 0, 0) | 2.8411 | 2.8479 | 2.8630 | 6.2453 | 6.3196 | 6.3205 |
| (0.5, 0, 0.5) | 2.8575 | 2.8701 | 2.8701 | 6.2471 | 6.2471 | 6.2599 |
| (0.1, 0.375, 0) | 2.9417 | 3.0114 | 3.0232 | 6.7687 | 7.1223 | 7.1252 |
| (0.15, 0.188, 0.5) | 2.9354 | 3.0181 | 3.0208 | 6.8356 | 6.8520 | 7.1006 |
| (0.15, 0.188, 0.25) | 2.9659 | 3.0090 | 3.0169 | 6.7762 | 6.9468 | 7.1008 |
| (0.1, 0.375, 0.5) | 2.9641 | 3.0119 | 3.0123 | 6.8654 | 6.8656 | 7.3644 |
| (0.4, 0, 0.5) | 2.8407 | 2.8544 | 2.8613 | 6.2633 | 6.2659 | 6.3906 |
| (0.1, 0.5, 0) | 2.9202 | 3.0060 | 3.0060 | 7.0539 | 7.0539 | 7.3512 |
| (0.1, 0.5, 0.5) | 2.9568 | 2.9940 | 2.9940 | 7.1251 | 7.1251 | 7.1705 |
| (0.2, 0, 0.5) | 2.9448 | 2.9717 | 2.9720 | 6.7728 | 6.8005 | 6.8164 |
| (0.2, 0, 0) | 2.9421 | 2.9709 | 2.9712 | 6.7708 | 6.7950 | 6.8100 |
| (0.2, 0.125, 0.5) | 2.9212 | 2.9647 | 2.9650 | 6.8928 | 6.9185 | 6.9248 |
| (0.2, 0.125, 0) | 2.9374 | 2.9574 | 2.9618 | 6.8838 | 6.9088 | 6.9401 |
| (0.2, 0.25, 0.5) | 2.8886 | 2.9401 | 2.9427 | 7.1801 | 7.2085 | 7.2375 |
| (0.2, 0.25, 0) | 2.9193 | 2.9265 | 2.9361 | 7.1409 | 7.2217 | 7.2523 |
| (0.5, 0.125, 0) | 2.8508 | 2.8686 | 2.8686 | 6.3546 | 6.3546 | 6.4367 |
| (0.2, 0.375, 0.5) | 2.8692 | 2.9114 | 2.9149 | 7.4363 | 7.4441 | 7.6410 |
| (0.2, 0.375, 0) | 2.8809 | 2.9086 | 2.9107 | 7.3598 | 7.5993 | 7.6368 |
| (0.5, 0.125, 0.5) | 2.8558 | 2.8676 | 2.8676 | 6.3692 | 6.3692 | 6.3957 |
| (0.2, 0.5, 0) | 2.8566 | 2.9007 | 2.9007 | 7.5779 | 7.5779 | 7.8267 |
| (0.2, 0.5, 0.5) | 2.8598 | 2.8998 | 2.8998 | 7.6326 | 7.6326 | 7.6876 |
| (0.4, 0.125, 0) | 2.8386 | 2.8457 | 2.8573 | 6.3920 | 6.4584 | 6.4649 |
| (0.3, 0, 0) | 2.8472 | 2.8494 | 2.8646 | 6.4584 | 6.5002 | 6.5010 |
| (0.4, 0.125, 0.5) | 2.8373 | 2.8486 | 2.8564 | 6.4075 | 6.4127 | 6.5085 |
| (0.3, 0, 0.5) | 2.8445 | 2.8526 | 2.8601 | 6.4648 | 6.4693 | 6.5511 |
| (0.5, 0.25, 0) | 2.8384 | 2.8542 | 2.8542 | 6.7350 | 6.7350 | 6.8121 |
| (0.3, 0.125, 0) | 2.8419 | 2.8510 | 2.8535 | 6.6100 | 6.6440 | 6.6469 |
| (0.3, 0.125, 0.5) | 2.8410 | 2.8509 | 2.8535 | 6.6138 | 6.6170 | 6.6932 |
| (0.5, 0.25, 0.5) | 2.8430 | 2.8534 | 2.8534 | 6.7446 | 6.7446 | 6.7860 |
| (0.3, 0.25, 0) | 2.8154 | 2.8365 | 2.8445 | 7.0270 | 7.0287 | 7.0524 |
| (0.3, 0.25, 0.5) | 2.8180 | 2.8378 | 2.8436 | 7.0152 | 7.0186 | 7.0805 |
| (0.4, 0.25, 0.5) | 2.8274 | 2.8322 | 2.8398 | 6.8127 | 6.8188 | 6.8674 |
| (0.4, 0.25, 0) | 2.8269 | 2.8334 | 2.8392 | 6.8075 | 6.8226 | 6.8701 |
| (0.5, 0.375, 0) | 2.8198 | 2.8326 | 2.8326 | 7.3311 | 7.3311 | 7.3940 |
| (0.5, 0.375, 0.5) | 2.8234 | 2.8320 | 2.8320 | 7.3333 | 7.3333 | 7.3909 |
| (0.3, 0.375, 0) | 2.8003 | 2.8211 | 2.8270 | 7.5418 | 7.5986 | 7.6164 |
| (0.3, 0.375, 0.5) | 2.7978 | 2.8235 | 2.8257 | 7.5497 | 7.5667 | 7.6552 |
| (0.5, 0.5, 0) | 2.8110 | 2.8222 | 2.8222 | 7.8503 | 7.8503 | 7.9558 |
| (0.5, 0.5, 0.5) | 2.8141 | 2.8218 | 2.8218 | 7.8522 | 7.8522 | 7.9380 |
| (0.4, 0.375, 0.5) | 2.8089 | 2.8115 | 2.8170 | 7.3919 | 7.4066 | 7.4581 |
| (0.3, 0.5, 0) | 2.7867 | 2.8169 | 2.8169 | 7.9778 | 7.9778 | 8.0926 |
| (0.3, 0.5, 0.5) | 2.7871 | 2.8168 | 2.8168 | 7.9859 | 7.9859 | 8.0595 |
| (0.4, 0.375, 0) | 2.8080 | 2.8139 | 2.8155 | 7.3801 | 7.4207 | 7.4628 |
| (0.4, 0.5, 0) | 2.7980 | 2.8041 | 2.8041 | 7.9028 | 7.9028 | 8.0177 |
| (0.4, 0.5, 0.5) | 2.7979 | 2.8040 | 2.8040 | 7.9051 | 7.9051 | 8.0124 |

BoltzTraP2 returned 3.1726 eV for the valence band's top and 6.0993 eV for the conduction band's bottom. Their difference is a gap of 2.927 eV, against 2.885 eV in the run that relaxed the cell, which had rVV10 and other settings. A semilocal gap is too narrow, and a hybrid functional widens it by mixing in exact exchange. In separate runs in our DFT code, the dielectric-dependent hybrid of r²SCAN made this state's gap 1.516 eV wider than r²SCAN did, so for transport the two sides were moved that much further apart. That matters only for carriers that heat excites across it, and leaves the masses as they are.

A series can swing between its points, so 28 further k-points beside the edges were calculated and kept out of the fit:

| k | V1 calculated | V1 fitted | C1 calculated | C1 fitted |
| --- | --- | --- | --- | --- |
| (0.003, −0.009, −0.022) | 3.1722 | 3.1723 | 6.1000 | 6.1000 |
| (−0.016, −0.007, 0.056) | 3.1661 | 3.1689 | 6.1078 | 6.1068 |
| (−0.01, 0.024, −0.141) | 3.1683 | 3.1691 | 6.1125 | 6.1108 |
| (−0.041, 0.044, 0.114) | 3.1501 | 3.1514 | 6.1580 | 6.1583 |
| (0.003, −0.009, 0.479) | 3.1495 | 3.1485 | 6.1969 | 6.2015 |
| (−0.016, −0.007, −0.444) | 3.1521 | 3.1510 | 6.1902 | 6.1981 |
| (−0.01, 0.024, 0.359) | 3.1585 | 3.1587 | 6.1590 | 6.1573 |
| (−0.041, 0.044, −0.387) | 3.1494 | 3.1493 | 6.2159 | 6.2183 |
| (0.003, 0.116, −0.022) | 3.1599 | 3.1600 | 6.1429 | 6.1427 |
| (−0.016, 0.119, 0.056) | 3.1539 | 3.1554 | 6.1525 | 6.1515 |
| (−0.01, 0.149, −0.141) | 3.1490 | 3.1495 | 6.1811 | 6.1795 |
| (−0.041, 0.169, 0.114) | 3.1243 | 3.1257 | 6.2416 | 6.2367 |
| (0.003, 0.116, 0.479) | 3.1370 | 3.1358 | 6.2399 | 6.2449 |
| (−0.016, 0.119, −0.444) | 3.1383 | 3.1367 | 6.2349 | 6.2431 |
| (−0.01, 0.149, 0.359) | 3.1388 | 3.1391 | 6.2275 | 6.2256 |
| (−0.041, 0.169, −0.387) | 3.1209 | 3.1204 | 6.2993 | 6.3036 |
| (0.003, 0.241, −0.022) | 3.1267 | 3.1271 | 6.2810 | 6.2783 |
| (−0.016, 0.244, 0.056) | 3.1212 | 3.1224 | 6.2922 | 6.2868 |
| (−0.01, 0.274, −0.141) | 3.1132 | 3.1131 | 6.3426 | 6.3445 |
| (−0.041, 0.294, 0.114) | 3.0874 | 3.0885 | 6.4160 | 6.4147 |
| (0.403, −0.009, −0.022) | 2.8631 | 2.8636 | 6.2427 | 6.2443 |
| (0.384, −0.007, 0.056) | 2.8621 | 2.8595 | 6.2670 | 6.2572 |
| (0.39, 0.024, −0.141) | 2.8618 | 2.8607 | 6.2647 | 6.2573 |
| (0.359, 0.044, 0.114) | 2.8599 | 2.8535 | 6.3301 | 6.3062 |
| (−0.497, −0.009, −0.022) | 2.8710 | 2.8710 | 6.2257 | 6.2278 |
| (0.484, −0.007, 0.056) | 2.8708 | 2.8710 | 6.2176 | 6.2280 |
| (0.49, 0.024, −0.141) | 2.8709 | 2.8713 | 6.2270 | 6.2325 |
| (0.459, 0.044, 0.114) | 2.8686 | 2.8703 | 6.2288 | 6.2448 |

Over all the bands, weighted by how near each level is to its edge, the root mean square miss is 5.5 meV. The series doesn't overshoot the calculated edges.

### Valleys and band edges

A valley is a minimum of a band's distance from the gap. Minima with a barrier of under 15 meV between them count as one valley, which is placed at a point of symmetry if it holds one, and its depth is that of its lowest point. These lie within 0.3 eV of their edge. Copies are those that symmetry makes, less any that are joined in that way, and more copies or bands hold more carriers at the same energy.

| Carriers | k | Depth (eV) | Copies | Bands |
| --- | --- | --- | --- | --- |
| holes | (0, 0, 0) | 0.000 | 1 | 2 |
| holes | (0, 0, 0) | 0.080 | 1 | 1 |
| holes | (0, 0, 0) | 0.115 | 1 | 1 |
| holes | (0, 0, 0.5) | 0.160 | 1 | 3 |
| electrons | (0, 0, 0) | 0.000 | 1 | 1 |
| electrons | (0, 0, 0.5) | 0.108 | 1 | 1 |
| electrons | (0.5, 0, 0) | 0.128 | 1 | 2 |
| electrons | (0.5, 0, 0.5) | 0.161 | 1 | 2 |
| electrons | (0.5, 0, 0) | 0.223 | 1 | 2 |

The highest valence band is 0.37 eV wide among the calculated points, and the lowest conduction band 1.89 eV.

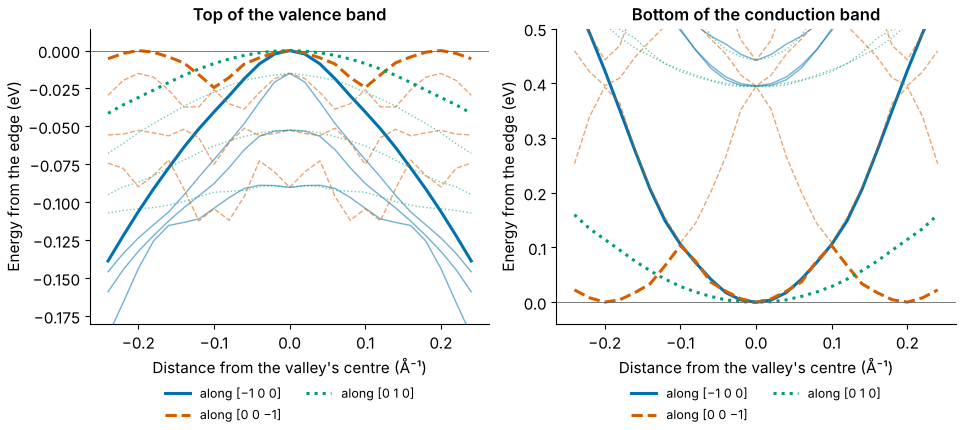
The interpolated bands of Sr2HSN (S3) near each edge, in r²SCAN, along the three principal axes of that side's conductivity. Thick lines are the band at the edge, and thin ones any of the next three that come into view. The two panels have their own scales.

The band at the holes' edge, in eV from that edge, through k = (0, 0, 0):

| Distance (Å⁻¹) | Along [−1 0 0] | Along [0 0 −1] | Along [0 1 0] |
| --- | --- | --- | --- |
| −0.24 | −0.1387 | −0.0054 | −0.0414 |
| −0.22 | −0.1221 | −0.0019 | −0.0358 |
| −0.20 | −0.1062 | 0.0000 | −0.0310 |
| −0.18 | −0.0913 | −0.0011 | −0.0261 |
| −0.16 | −0.0774 | −0.0042 | −0.0211 |
| −0.14 | −0.0639 | −0.0081 | −0.0164 |
| −0.12 | −0.0516 | −0.0160 | −0.0122 |
| −0.10 | −0.0405 | −0.0244 | −0.0086 |
| −0.08 | −0.0298 | −0.0178 | −0.0056 |
| −0.06 | −0.0186 | −0.0089 | −0.0032 |
| −0.04 | −0.0088 | −0.0048 | −0.0015 |
| −0.02 | −0.0023 | −0.0015 | −0.0004 |
| 0.00 | 0.0000 | 0.0000 | 0.0000 |
| 0.02 | −0.0023 | −0.0015 | −0.0004 |
| 0.04 | −0.0088 | −0.0048 | −0.0015 |
| 0.06 | −0.0186 | −0.0089 | −0.0032 |
| 0.08 | −0.0298 | −0.0178 | −0.0056 |
| 0.10 | −0.0405 | −0.0244 | −0.0086 |
| 0.12 | −0.0516 | −0.0160 | −0.0122 |
| 0.14 | −0.0639 | −0.0081 | −0.0164 |
| 0.16 | −0.0774 | −0.0042 | −0.0211 |
| 0.18 | −0.0913 | −0.0011 | −0.0261 |
| 0.20 | −0.1062 | 0.0000 | −0.0310 |
| 0.22 | −0.1221 | −0.0019 | −0.0358 |
| 0.24 | −0.1387 | −0.0054 | −0.0414 |

Its rise is its mean move away from the gap at ±0.04 Å⁻¹, and a parabola has m/mₑ = 3.81 eV Å² × k² over that rise. These masses are the fitted series' at this one point, and the next section's average over all the warm carriers. A rise that is smaller than the fit's miss of 5.5 meV gives only a rough one.

| Along | Rise (meV) | Mass (mₑ) |
| --- | --- | --- |
| [−1 0 0] | 8.80 | 0.69 |
| [0 0 −1] | 4.80 | 1.3 |
| [0 1 0] | 1.50 | 4.1 |

The band at the electrons' edge, in eV from that edge, through k = (0, 0, 0):

| Distance (Å⁻¹) | Along [−1 0 0] | Along [0 0 −1] | Along [0 1 0] |
| --- | --- | --- | --- |
| −0.24 | 0.5529 | 0.0225 | 0.1599 |
| −0.22 | 0.4919 | 0.0081 | 0.1343 |
| −0.20 | 0.4237 | 0.0002 | 0.1148 |
| −0.18 | 0.3510 | 0.0045 | 0.0951 |
| −0.16 | 0.2770 | 0.0176 | 0.0751 |
| −0.14 | 0.2063 | 0.0336 | 0.0575 |
| −0.12 | 0.1481 | 0.0674 | 0.0420 |
| −0.10 | 0.1059 | 0.1035 | 0.0288 |
| −0.08 | 0.0725 | 0.0751 | 0.0187 |
| −0.06 | 0.0422 | 0.0370 | 0.0106 |
| −0.04 | 0.0176 | 0.0201 | 0.0043 |
| −0.02 | 0.0040 | 0.0062 | 0.0009 |
| 0.00 | 0.0000 | 0.0000 | 0.0000 |
| 0.02 | 0.0040 | 0.0062 | 0.0009 |
| 0.04 | 0.0176 | 0.0201 | 0.0043 |
| 0.06 | 0.0422 | 0.0370 | 0.0106 |
| 0.08 | 0.0725 | 0.0751 | 0.0187 |
| 0.10 | 0.1059 | 0.1035 | 0.0288 |
| 0.12 | 0.1481 | 0.0674 | 0.0420 |
| 0.14 | 0.2063 | 0.0336 | 0.0575 |
| 0.16 | 0.2770 | 0.0176 | 0.0751 |
| 0.18 | 0.3510 | 0.0045 | 0.0951 |
| 0.20 | 0.4237 | 0.0002 | 0.1148 |
| 0.22 | 0.4919 | 0.0081 | 0.1343 |
| 0.24 | 0.5529 | 0.0225 | 0.1599 |

Its rises and masses are found in the same way. A rise that is smaller than the fit's miss gives only a rough mass.

| Along | Rise (meV) | Mass (mₑ) |
| --- | --- | --- |
| [−1 0 0] | 17.60 | 0.35 |
| [0 0 −1] | 20.10 | 0.30 |
| [0 1 0] | 4.30 | 1.4 |

### Effective masses

The mass that counts for conduction averages over every valley and band that the carriers occupy. With one time τ between collisions, σ = ne²τ/m, so the calculated σ/τ and n give the tensor 1/m without any knowledge of τ.

For holes at 300 K, BoltzTraP2 returned these densities and conductivities, with σ/τ in 10¹⁶ S/(m s):

| Fermi level into the band (eV) | Holes per cm³ | xx | xy | xz | yy | yz | zz |
| --- | --- | --- | --- | --- | --- | --- | --- |
| −0.240 | 1.01×10¹⁶ | 0.0210 | 0.0000 | 0.0000 | 0.0127 | 0.0000 | 0.0049 |
| −0.220 | 2.19×10¹⁶ | 0.0455 | 0.0000 | 0.0000 | 0.0275 | 0.0000 | 0.0106 |
| −0.200 | 4.76×10¹⁶ | 0.0988 | 0.0000 | 0.0000 | 0.0597 | 0.0000 | 0.0230 |
| −0.180 | 1.03×10¹⁷ | 0.2142 | 0.0000 | 0.0000 | 0.1294 | 0.0000 | 0.0500 |
| −0.160 | 2.24×10¹⁷ | 0.4643 | 0.0000 | 0.0000 | 0.2804 | 0.0000 | 0.1082 |
| −0.140 | 4.84×10¹⁷ | 1.0058 | 0.0000 | 0.0000 | 0.6073 | 0.0000 | 0.2345 |
| −0.120 | 1.05×10¹⁸ | 2.1769 | 0.0000 | 0.0000 | 1.3142 | 0.0000 | 0.5074 |
| −0.100 | 2.27×10¹⁸ | 4.7026 | 0.0000 | 0.0000 | 2.8383 | 0.0000 | 1.0958 |
| −0.080 | 4.88×10¹⁸ | 10.1186 | 0.0000 | 0.0000 | 6.1045 | 0.0000 | 2.3566 |
| −0.060 | 1.04×10¹⁹ | 21.5949 | 0.0000 | 0.0000 | 13.0152 | 0.0000 | 5.0237 |
| −0.040 | 2.20×10¹⁹ | 45.3418 | 0.0000 | 0.0000 | 27.2707 | 0.0000 | 10.5218 |
| −0.020 | 4.53×10¹⁹ | 92.3875 | 0.0000 | 0.0000 | 55.3341 | 0.0000 | 21.3207 |
| 0.000 | 8.93×10¹⁹ | 179.3710 | 0.0000 | 0.0000 | 106.5920 | 0.0000 | 40.8935 |

Between those rows, the 1.0×10¹⁷ holes per cm³ of a net doping of 10¹⁷ have this σ/τ, in the same unit:

```
    0.2077     0.0000     0.0000
    0.0000     0.1254     0.0000
    0.0000     0.0000     0.0484
```

Dividing by ne²/mₑ = 0.2818, also in that unit, gives 1/m in 1/mₑ:

```
    0.737     0.000     0.000
    0.000     0.445     0.000
    0.000     0.000     0.172
```

Its principal masses are 1.4 along [−1 0 0], 2.2 along [0 0 −1] and 5.8 along [0 −1 0]. The conductivity mass of grains side by side is their harmonic mean, 2.22 mₑ. The Fermi level lies 0.181 eV from the edge, inside the gap, where one parabolic band of free electrons would hold 2.30×10¹⁶ per cm³. The density-of-states mass is therefore (1.00×10¹⁷/2.30×10¹⁶)^(2/3) = 2.66 mₑ.

With four different tenths of the k-points left out of the fit, though never the two at the edges, the conductivity mass is 2.244, 2.228, 2.249 and 2.241. Its largest change, 0.034 mₑ, is taken as the error from the sampling.

For electrons at 300 K, BoltzTraP2 returned these densities and conductivities, with σ/τ in 10¹⁶ S/(m s):

| Fermi level into the band (eV) | Electrons per cm³ | xx | xy | xz | yy | yz | zz |
| --- | --- | --- | --- | --- | --- | --- | --- |
| −0.180 | 1.03×10¹⁶ | 0.0841 | 0.0000 | 0.0000 | 0.0838 | 0.0000 | 0.0243 |
| −0.160 | 2.24×10¹⁶ | 0.1823 | 0.0000 | 0.0000 | 0.1816 | 0.0000 | 0.0527 |
| −0.140 | 4.86×10¹⁶ | 0.3949 | 0.0000 | 0.0000 | 0.3934 | 0.0000 | 0.1142 |
| −0.120 | 1.05×10¹⁷ | 0.8544 | 0.0000 | 0.0000 | 0.8513 | 0.0000 | 0.2471 |
| −0.100 | 2.27×10¹⁷ | 1.8448 | 0.0000 | 0.0000 | 1.8387 | 0.0000 | 0.5338 |
| −0.080 | 4.88×10¹⁷ | 3.9655 | 0.0000 | 0.0000 | 3.9551 | 0.0000 | 1.1481 |
| −0.060 | 1.04×10¹⁸ | 8.4444 | 0.0000 | 0.0000 | 8.4352 | 0.0000 | 2.4473 |
| −0.040 | 2.17×10¹⁸ | 17.6469 | 0.0000 | 0.0000 | 17.6853 | 0.0000 | 5.1263 |
| −0.020 | 4.40×10¹⁸ | 35.6075 | 0.0000 | 0.0000 | 35.9237 | 0.0000 | 10.3992 |
| 0.000 | 8.44×10¹⁸ | 67.8167 | 0.0000 | 0.0000 | 69.2805 | 0.0000 | 20.0508 |
| +0.020 | 1.51×10¹⁹ | 119.2570 | 0.0000 | 0.0000 | 124.2840 | 0.0000 | 36.2153 |
| +0.040 | 2.49×10¹⁹ | 191.7270 | 0.0000 | 0.0000 | 204.7840 | 0.0000 | 61.3314 |
| +0.060 | 3.87×10¹⁹ | 284.0300 | 0.0000 | 0.0000 | 309.7800 | 0.0000 | 99.2446 |
| +0.080 | 5.77×10¹⁹ | 395.8890 | 0.0000 | 0.0000 | 435.0920 | 0.0000 | 157.6430 |
| +0.100 | 8.41×10¹⁹ | 531.8350 | 0.0000 | 0.0000 | 579.0510 | 0.0000 | 250.5950 |

Between those rows, the 1.0×10¹⁷ electrons per cm³ of a net doping of 10¹⁷ have this σ/τ, in the same unit:

```
    0.8130     0.0000     0.0000
    0.0000     0.8100     0.0000
    0.0000     0.0000     0.2352
```

Dividing by ne²/mₑ = 0.2818, also in that unit, gives 1/m in 1/mₑ:

```
    2.885     0.000     0.000
    0.000     2.874     0.000
    0.000     0.000     0.835
```

Its principal masses are 0.35 along [−1 0 0], 0.35 along [0 0 −1] and 1.2 along [0 −1 0]. The conductivity mass of grains side by side is their harmonic mean, 0.455 mₑ. The Fermi level lies 0.121 eV from the edge, inside the gap, where one parabolic band of free electrons would hold 2.29×10¹⁷ per cm³. The density-of-states mass is therefore (1.00×10¹⁷/2.29×10¹⁷)^(2/3) = 0.575 mₑ.

With four different tenths of the k-points left out of the fit, though never the two at the edges, the conductivity mass is 0.4530, 0.4548, 0.4543 and 0.4601. Its largest change, 0.0051 mₑ, is taken as the error from the sampling. BoltzTraP2's four fits and sums, for both carriers, took 38 s on 4 CPUs (AMD EPYC).

Hotter carriers reach further from the edge, where a band is no longer a parabola and other valleys begin:

| Carriers | T (K) | Lightest | Middle | Heaviest | Conductivity mass | Density-of-states mass |
| --- | --- | --- | --- | --- | --- | --- |
| holes | 300 | 1.36 | 2.25 | 5.82 | 2.22 | 2.66 |
| holes | 600 | 1.69 | 3.40 | 10.2 | 3.05 | 3.55 |
| holes | 900 | 2.21 | 4.81 | 16.0 | 4.15 | 4.26 |
| electrons | 300 | 0.347 | 0.348 | 1.20 | 0.455 | 0.575 |
| electrons | 600 | 0.460 | 0.460 | 0.841 | 0.541 | 0.719 |
| electrons | 900 | 0.561 | 0.624 | 0.695 | 0.622 | 0.891 |

### The undoped crystal

A band holds carriers as N = 2(m kT/2πħ²)^(3/2) levels at its edge would, with m the density-of-states mass above. Heat then excites nᵢ = √(N_c N_v) exp(−E_g/2kT) of each kind. The gap is 2.927 + 1.516 = 4.443 eV, with the correction from the dielectric-dependent hybrid of r²SCAN, and is kept at its value for atoms at rest. Hybrids differ in how much exact exchange they mix in, and so in the gap. In the calculation of this polymorph's optics, HSE06 widens it by 3.564 − 2.885 = 0.679 eV. That would multiply nᵢ at 300 K by exp((1.516 − 0.679) eV/2kT), which is about 1.1×10⁷, and shows how uncertain nᵢ is.

| T (K) | N_c (per cm³) | N_v (per cm³) | E_g/2kT | nᵢ (per cm³) | Fermi level above the valence top (eV) |
| --- | --- | --- | --- | --- | --- |
| 300 | 1.09×10¹⁹ | 1.09×10²⁰ | 85.93 | 1.66×10⁻¹⁸ | 2.251 |
| 600 | 4.33×10¹⁹ | 4.74×10²⁰ | 42.96 | 31.4 | 2.283 |
| 900 | 1.10×10²⁰ | 1.15×10²¹ | 28.64 | 1.29×10⁸ | 2.312 |

### The Hall effect

With one kind of carrier alone, a Hall measurement gives n/r in place of the carriers' density n. With one time between collisions, the factor r is 1 for a single parabolic band, and departs from it where bands are warped or where light and heavy carriers conduct together. The sums were taken on a mesh of 125×81×15. For each carrier, S is the sum of v²(−∂f/∂E) along an axis, in 1/mₑ, and A is that of the slopes times the band's curvature in the plane of two axes, in 1/mₑ². For a field along axis 3, r₃ = A₁₂/(S₁S₂), and likewise for the others. None is given where the carriers would have to move along an axis with a mass over 3, since they would hop. A time that changes with energy would raise r. The fit and these sums took 20 s on 16 CPUs (AMD EPYC).

For holes, axes 1, 2 and 3 lie along [1 0 0], [0 0 −1] and [0 1 0].

| T (K) | Per cm³ | S₁ | S₂ | S₃ | A₂₃ | A₁₃ | A₁₂ | r₃ |
| --- | --- | --- | --- | --- | --- | --- | --- | --- |
| 300 | 10¹⁷ | 0.7373 | 0.4453 | 0.1719 | 0.08336 | 0.1305 | 0.4167 | 1.27 |
| 300 | 10¹⁹ | 0.7340 | 0.4425 | 0.1708 | 0.08261 | 0.1290 | 0.4147 | 1.28 |
| 300 | 10²⁰ | 0.7101 | 0.4213 | 0.1614 | 0.07719 | 0.1177 | 0.3995 | 1.34 |
| 600 | 10¹⁷ | 0.5910 | 0.2942 | 0.09784 | 0.05010 | 0.06425 | 0.2710 | 1.56 |
| 600 | 10¹⁹ | 0.5903 | 0.2934 | 0.09748 | 0.04995 | 0.06393 | 0.2703 | 1.56 |
| 600 | 10²⁰ | 0.5842 | 0.2871 | 0.09438 | 0.04856 | 0.06120 | 0.2642 | 1.57 |
| 900 | 10¹⁷ | 0.4517 | 0.2078 | 0.06256 | 0.03034 | 0.03570 | 0.1790 | 1.91 |
| 900 | 10¹⁹ | 0.4513 | 0.2075 | 0.06244 | 0.03027 | 0.03559 | 0.1787 | 1.91 |
| 900 | 10²⁰ | 0.4477 | 0.2050 | 0.06132 | 0.02968 | 0.03467 | 0.1760 | 1.92 |

For electrons, axes 1, 2 and 3 lie along [1 0 0], [0 0 1] and [0 −1 0].

| T (K) | Per cm³ | S₁ | S₂ | S₃ | A₂₃ | A₁₃ | A₁₂ | r₁ | r₂ | r₃ |
| --- | --- | --- | --- | --- | --- | --- | --- | --- | --- | --- |
| 300 | 10¹⁷ | 2.882 | 2.872 | 0.8336 | 2.251 | 2.231 | 8.552 | 0.94 | 0.93 | 1.03 |
| 300 | 10¹⁹ | 2.842 | 2.917 | 0.8447 | 2.280 | 2.185 | 8.709 | 0.93 | 0.91 | 1.05 |
| 300 | 10²⁰ | 2.152 | 2.321 | 1.106 | 1.865 | 1.798 | 6.328 | 0.73 | 0.76 | 1.27 |
| 600 | 10¹⁷ | 2.176 | 2.176 | 1.190 | 1.787 | 1.949 | 6.149 | 0.69 | 0.75 | 1.30 |
| 600 | 10¹⁹ | 2.136 | 2.135 | 1.210 | 1.760 | 1.933 | 6.009 | 0.68 | 0.75 | 1.32 |
| 600 | 10²⁰ | 1.874 | 1.815 | 1.358 | 1.551 | 1.858 | 4.947 | 0.63 | 0.73 | 1.45 |
| 900 | 10¹⁷ | 1.783 | 1.604 | 1.439 | 1.379 | 1.893 | 4.368 | 0.60 | 0.74 | 1.53 |
| 900 | 10¹⁹ | 1.769 | 1.585 | 1.448 | 1.366 | 1.890 | 4.309 | 0.60 | 0.74 | 1.54 |
| 900 | 10²⁰ | 1.672 | 1.445 | 1.510 | 1.268 | 1.875 | 3.871 | 0.58 | 0.74 | 1.60 |

### Limits

A mass's error bar is its largest change when a tenth of the k-points is left out of the fit. That covers the sampling alone, and not the functional or the model. Along [0 −1 0] the holes' mass is over 3, so their motion that way would be by hopping, and band transport's values along it aren't to be believed. Two of the holes' bands meet within 0.1 eV of the edge. The series rounds such a crossing, which can move the mass by more than its error bar. Spin–orbit coupling is left out of S3, though heavy elements make up much of a band edge in the run that relaxed the cell, so that side's mass is uncertain. No Boltzmann mobility is given. It would need the static permittivity and the elastic constants of this cell from DFT. Whether the crystal can be doped is a question for its defects.

## Thermoelectric transport in Sr2HSN (S3)

The bands are VASP's, in r²SCAN, with a Hubbard U where the polymorph has one.

The values are those of state S3, which stands for the polymorph. The bands, and any rates of scattering, are those of the calculation of the carriers.

### From the bands alone

The Seebeck coefficient S is the mean entropy that a carrier takes with it, over its charge. It depends on how the time between collisions changes with energy, and not on its size, so with few carriers, all of one kind, the bands nearly settle it. Rigid bands are filled to each doping. Two simple models show how much it hangs on the scattering: one time for all carriers, and a rate in proportion to the density of states, as sound waves give. σ/τ is the conductivity for each second of that one time. A mean S is tr(σS)/tr σ, in which each direction counts by its conductivity, so off-diagonal terms can put it outside the three entries shown. The second model's rate can turn the sign of S, which is that model's doing and no prediction. Where heat excites about as many carriers as the doping gives, electrons and holes cancel in S, which then hangs on the gap and on the ratio of their times.

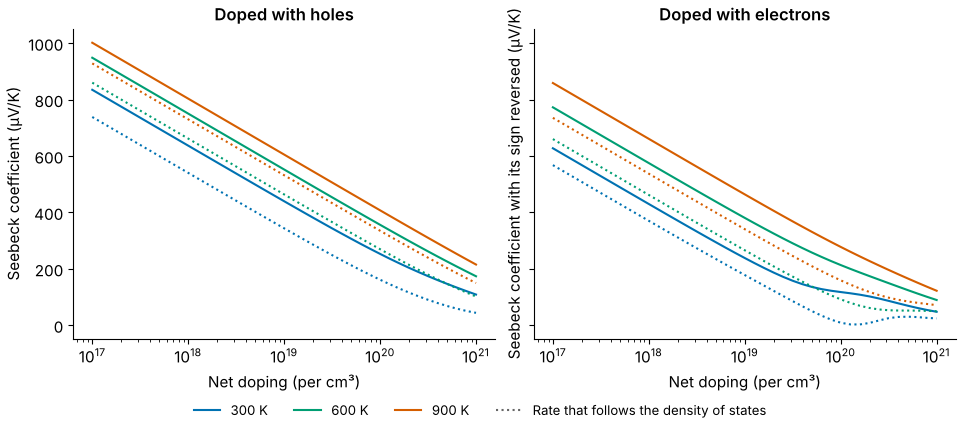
The Seebeck coefficient of Sr2HSN (S3) from its bands alone, for grains side by side. Solid lines give every carrier the same time between collisions, and dotted ones a rate of scattering in proportion to the density of states.

With holes, BoltzTraP2's sums give the following, with S in μV/K:

| T (K) | Net doping per cm³ | Fermi level into the band (eV) | S xx | S yy | S zz | Mean S | Mean S in the second model | σ/τ (S/(m s)) |
| --- | --- | --- | --- | --- | --- | --- | --- | --- |
| 300 | 10¹⁷ | −0.181 | +844 | +827 | +815 | +835 | +738 | 1.27×10¹⁵ |
| 300 | 3×10¹⁷ | −0.152 | +749 | +733 | +721 | +740 | +644 | 3.82×10¹⁵ |
| 300 | 10¹⁸ | −0.121 | +646 | +629 | +617 | +637 | +540 | 1.27×10¹⁶ |
| 300 | 3×10¹⁸ | −0.093 | +552 | +535 | +523 | +542 | +446 | 3.81×10¹⁶ |
| 300 | 10¹⁹ | −0.061 | +449 | +432 | +420 | +440 | +344 | 1.27×10¹⁷ |
| 300 | 3×10¹⁹ | −0.032 | +357 | +340 | +327 | +348 | +253 | 3.76×10¹⁷ |
| 300 | 10²⁰ | +0.004 | +263 | +245 | +228 | +253 | +161 | 1.21×10¹⁸ |
| 300 | 3×10²⁰ | +0.041 | +190 | +167 | +146 | +177 | +93 | 3.41×10¹⁸ |
| 300 | 10²¹ | +0.097 | +123 | +91 | +71 | +109 | +44 | 9.92×10¹⁸ |
| 600 | 10¹⁷ | −0.438 | +960 | +936 | +914 | +949 | +860 | 9.23×10¹⁴ |
| 600 | 3×10¹⁷ | −0.381 | +866 | +842 | +820 | +854 | +766 | 2.77×10¹⁵ |
| 600 | 10¹⁸ | −0.319 | +762 | +738 | +716 | +750 | +662 | 9.23×10¹⁵ |
| 600 | 3×10¹⁸ | −0.262 | +668 | +644 | +622 | +656 | +567 | 2.77×10¹⁶ |
| 600 | 10¹⁹ | −0.199 | +564 | +540 | +518 | +552 | +464 | 9.22×10¹⁶ |
| 600 | 3×10¹⁹ | −0.142 | +470 | +446 | +424 | +458 | +370 | 2.75×10¹⁷ |
| 600 | 10²⁰ | −0.078 | +368 | +344 | +322 | +356 | +270 | 9.07×10¹⁷ |
| 600 | 3×10²⁰ | −0.017 | +277 | +254 | +232 | +266 | +183 | 2.63×10¹⁸ |
| 600 | 10²¹ | +0.060 | +182 | +163 | +143 | +174 | +102 | 7.98×10¹⁸ |
| 900 | 10¹⁷ | −0.725 | +1006 | +999 | +979 | +1002 | +928 | 6.78×10¹⁴ |
| 900 | 3×10¹⁷ | −0.640 | +912 | +904 | +884 | +907 | +834 | 2.03×10¹⁵ |
| 900 | 10¹⁸ | −0.546 | +808 | +800 | +780 | +804 | +730 | 6.78×10¹⁵ |
| 900 | 3×10¹⁸ | −0.461 | +714 | +706 | +686 | +709 | +636 | 2.03×10¹⁶ |
| 900 | 10¹⁹ | −0.368 | +610 | +602 | +582 | +605 | +532 | 6.78×10¹⁶ |
| 900 | 3×10¹⁹ | −0.282 | +515 | +508 | +488 | +511 | +438 | 2.03×10¹⁷ |
| 900 | 10²⁰ | −0.188 | +412 | +405 | +385 | +408 | +335 | 6.71×10¹⁷ |
| 900 | 3×10²⁰ | −0.100 | +318 | +312 | +293 | +314 | +244 | 1.97×10¹⁸ |
| 900 | 10²¹ | +0.003 | +217 | +215 | +197 | +215 | +150 | 6.10×10¹⁸ |

With four different tenths of the k-points left out of the fit, the mean S at 300 K and 10¹⁹ holes per cm³ is +440.9, +439.6, +439.4 and +439.5.

With electrons, BoltzTraP2's sums give the following, with S in μV/K:

| T (K) | Net doping per cm³ | Fermi level into the band (eV) | S xx | S yy | S zz | Mean S | Mean S in the second model | σ/τ (S/(m s)) |
| --- | --- | --- | --- | --- | --- | --- | --- | --- |
| 300 | 10¹⁷ | −0.121 | −618 | −629 | −657 | −628 | −568 | 6.19×10¹⁵ |
| 300 | 3×10¹⁷ | −0.093 | −523 | −534 | −563 | −533 | −473 | 1.86×10¹⁶ |
| 300 | 10¹⁸ | −0.061 | −420 | −431 | −461 | −430 | −370 | 6.20×10¹⁶ |
| 300 | 3×10¹⁸ | −0.031 | −326 | −337 | −370 | −337 | −277 | 1.86×10¹⁷ |
| 300 | 10¹⁹ | +0.006 | −227 | −237 | −279 | −238 | −178 | 6.21×10¹⁷ |
| 300 | 3×10¹⁹ | +0.048 | −150 | −153 | −221 | −161 | −90 | 1.82×10¹⁸ |
| 300 | 10²⁰ | +0.109 | −106 | −95 | −188 | −118 | −9 | 5.24×10¹⁸ |
| 300 | 3×10²⁰ | +0.176 | −84 | −66 | −119 | −88 | −23 | 1.35×10¹⁹ |
| 300 | 10²¹ | +0.297 | −47 | −31 | −59 | −48 | −24 | 3.95×10¹⁹ |
| 600 | 10¹⁷ | −0.314 | −758 | −744 | −852 | −773 | −660 | 5.20×10¹⁵ |
| 600 | 3×10¹⁷ | −0.257 | −664 | −650 | −758 | −678 | −565 | 1.56×10¹⁶ |
| 600 | 10¹⁸ | −0.194 | −560 | −546 | −654 | −575 | −462 | 5.20×10¹⁶ |
| 600 | 3×10¹⁸ | −0.137 | −467 | −452 | −561 | −481 | −368 | 1.56×10¹⁷ |
| 600 | 10¹⁹ | −0.073 | −366 | −351 | −459 | −381 | −266 | 5.15×10¹⁷ |
| 600 | 3×10¹⁹ | −0.011 | −281 | −263 | −369 | −294 | −176 | 1.51×10¹⁸ |
| 600 | 10²⁰ | +0.066 | −203 | −179 | −275 | −213 | −92 | 4.74×10¹⁸ |
| 600 | 3×10²⁰ | +0.152 | −146 | −118 | −190 | −152 | −54 | 1.30×10¹⁹ |
| 600 | 10²¹ | +0.286 | −89 | −62 | −106 | −89 | −50 | 3.88×10¹⁹ |
| 900 | 10¹⁷ | −0.543 | −848 | −819 | −917 | −859 | −735 | 4.53×10¹⁵ |
| 900 | 3×10¹⁷ | −0.458 | −754 | −724 | −823 | −764 | −641 | 1.36×10¹⁶ |
| 900 | 10¹⁸ | −0.364 | −650 | −620 | −719 | −661 | −537 | 4.53×10¹⁶ |
| 900 | 3×10¹⁸ | −0.279 | −556 | −526 | −625 | −567 | −443 | 1.36×10¹⁷ |
| 900 | 10¹⁹ | −0.184 | −454 | −423 | −521 | −464 | −341 | 4.51×10¹⁷ |
| 900 | 3×10¹⁹ | −0.096 | −363 | −332 | −427 | −372 | −250 | 1.34×10¹⁸ |
| 900 | 10²⁰ | +0.006 | −270 | −237 | −326 | −278 | −159 | 4.35×10¹⁸ |
| 900 | 3×10²⁰ | +0.113 | −195 | −161 | −235 | −200 | −100 | 1.24×10¹⁹ |
| 900 | 10²¹ | +0.268 | −121 | −91 | −141 | −122 | −71 | 3.78×10¹⁹ |

With four different tenths of the k-points left out of the fit, the mean S at 300 K and 10¹⁹ electrons per cm³ is −241.2, −238.9, −237.1 and −240.3.

### Limits

The error bar on a Seebeck coefficient from the bands alone is its largest change when a tenth of the k-points is left out of the fit. That covers the sampling alone, and not the functional or the model. Along [0 −1 0] the holes' mass is over 3, so their motion that way would be by hopping, and band transport's values along it aren't to be believed. Two of the holes' bands meet within 0.1 eV of the edge. The series rounds such a crossing, which can move the mass by more than its error bar. Spin–orbit coupling is left out of S3, though heavy elements make up much of a band edge in the run that relaxed the cell, so that side's mass is uncertain. No power factor is given. It would need the static permittivity and the elastic constants of this cell from DFT. The bands are taken as rigid, and as they are at 0 K. Whether the crystal can be doped so far, or survives these temperatures, isn't decided here.
